# Simulated properties of CaCu5P4O16, polymorph S29

The nominal charges in CaCu5P4O16 are Ca +2, Cu +2, P +5 and O -2. A structure search gave the polymorphs and their orderings their names. “The learned potential” is the interatomic potential of that search. Our DFT code, like VASP, is a plane-wave DFT code. r²SCAN+EpsX is a hybrid whose share of exact exchange is set by the crystal's calculated ε∞. These logs supplement a report on the compound, whose other calculations supply the inputs that aren't derived here.

S29, an ordered state, as relaxed in r²SCAN+rVV10 with no U, in fractional coordinates:
P-1; a 5.335, b 7.225, c 15.594, α 100.4, β 90.7, γ 102.1
Ca 2i 0.311 0.834 0.075
Cu 2i 0.279 0.568 0.372
Cu 2i 0.240 0.970 0.388
Cu 2i 0.760 0.265 0.381
Cu 2i 0.843 0.129 0.159
Cu 2i 0.697 0.514 0.142
P 2i 0.204 0.313 0.026
P 2i 0.828 0.687 0.480
P 2i 0.688 0.846 0.278
P 2i 0.339 0.223 0.241
O 2i 0.094 0.755 0.442
O 2i 0.939 0.264 0.067
O 2i 0.825 0.681 0.256
O 2i 0.199 0.386 0.261
O 2i 0.365 0.503 0.078
O 2i 0.099 0.375 0.433
O 2i 0.883 0.665 0.067
O 2i 0.661 0.513 0.419
O 2i 0.593 0.290 0.196
O 2i 0.425 0.782 0.318
O 2i 0.346 0.149 0.018
O 2i 0.685 0.848 0.500
O 2i 0.859 0.017 0.341
O 2i 0.621 0.914 0.193
O 2i 0.422 0.161 0.325
O 2i 0.163 0.051 0.181
Ca has 7 O at 2.34–2.56 Å; Cu has 4 or 5 O at 1.90–2.29 Å; P has 4 O at 1.51–1.57 Å.
By those neighbours, the Ca polyhedra share edges with one another and form isolated groups; the Cu polyhedra share corners and edges with one another and form isolated groups and sheets; no two P share an anion. All the bonds between cations and anions together form a three-dimensional network.

A calculation below may use another cell or other axes, or relax the structure again.

## Magnetism of CaCu5P4O16, polymorph S29

These runs look for the magnetic ground state. They fix a Hubbard U, try several fillings of the open shells, and go on to compare spin orders where there are any to compare.

Starting structure, polymorph S29, as r²SCAN+rVV10 relaxed it
atoms  volume (Å³ an atom)
52     11.104

Our DFT code, linear response in r²SCAN+U, polymorph S29, in a first state, with U in = Cu 4.0 eV, cell repeated 1×1×1
Crystal: 52 atoms, lattice volume = 577.383 Å³
Cu (atom 42 and its equivalents): n₀ = 9.2018, χ₀ = -0.0679 eV⁻¹, χ = -0.0584 eV⁻¹, U = 2.390 eV
Cu (atom 43 and its equivalents): n₀ = 9.1969, χ₀ = -0.0674 eV⁻¹, χ = -0.0582 eV⁻¹, U = 2.359 eV
Cu (atom 44 and its equivalents): n₀ = 9.2377, χ₀ = -0.0775 eV⁻¹, χ = -0.0636 eV⁻¹, U = 2.806 eV
Cu (atom 45 and its equivalents): n₀ = 9.2314, χ₀ = -0.0786 eV⁻¹, χ = -0.0645 eV⁻¹, U = 2.782 eV
Cu (atom 46 and its equivalents): n₀ = 9.1982, χ₀ = -0.0718 eV⁻¹, χ = -0.0613 eV⁻¹, U = 2.381 eV

Our DFT code, linear response in r²SCAN+U, polymorph S29, in the lowest state of the search below, with U in = Cu 2.54 eV, cell repeated 1×1×1
Crystal: 52 atoms, lattice volume = 577.383 Å³
Cu (atom 42 and its equivalents): n₀ = 9.2206, χ₀ = -0.0761 eV⁻¹, χ = -0.0635 eV⁻¹, U = 2.588 eV
Cu (atom 43 and its equivalents): n₀ = 9.2158, χ₀ = -0.0757 eV⁻¹, χ = -0.0634 eV⁻¹, U = 2.556 eV
Cu (atom 44 and its equivalents): n₀ = 9.2532, χ₀ = -0.0850 eV⁻¹, χ = -0.0679 eV⁻¹, U = 2.961 eV
Cu (atom 45 and its equivalents): n₀ = 9.2487, χ₀ = -0.0862 eV⁻¹, χ = -0.0688 eV⁻¹, U = 2.935 eV
Cu (atom 46 and its equivalents): n₀ = 9.2186, χ₀ = -0.0805 eV⁻¹, χ = -0.0667 eV⁻¹, U = 2.552 eV

U by element, polymorph S29. The U used comes from the state before the last search, as the mean over that element's sites, and the last column is how far it moves when recalculated in that search's lowest state
element  U used (eV)  from             change (eV)
Cu       2.54         linear response  0.18

Occupation-matrix control in r²SCAN+U, polymorph S29, Cu with 9 electrons: 5 of 5 starts converged, and the lowest 5 end within 1 meV an ion of each other
above lowest (eV an ion)  gap (eV)  moments (μB)
0.0000                    1.75      O |m| 0.00 to 0.10 Cu |m| 0.72 to 0.76

Our DFT code, U-ramping in r²SCAN+U, polymorph S29 (some columns)
ramp step   1: up U = 0.0000 eV  F+E_penalty+E_count = -94239.03470557 eV  (n_scf = 28, accepted)
ramp step   2: up U = 0.2500 eV  F+E_penalty+E_count = -94238.67818165 eV  (n_scf = 12, accepted)
ramp step   3: up U = 0.5000 eV  F+E_penalty+E_count = -94238.32536388 eV  (n_scf = 12, accepted)
ramp step   4: up U = 1.0000 eV  F+E_penalty+E_count = -94237.63024674 eV  (n_scf = 12, accepted)
ramp step   5: up U = 1.5000 eV  F+E_penalty+E_count = -94236.94845134 eV  (n_scf = 14, accepted)
ramp step   6: up U = 2.2500 eV  F+E_penalty+E_count = -94235.94962225 eV  (n_scf = 15, accepted)
ramp step   7: up U = 2.5400 eV  F+E_penalty+E_count = -94235.57092176 eV  (n_scf = 14, accepted)

The routes to the ground state at that U, polymorph S29. Each is named for its start, which the run is free to leave. The fillings tried have the nominal charge's count of electrons, or one within an electron of it. Where none of them beat the state that the search began with, an element's lowest filling is that state's
route                          E (eV)        gap (eV)  moments (μB)
lowest of all                  -94235.59989  1.934     Cu |m| 0.71 to 0.75
each element's lowest filling  -94235.57092  1.748     O |m| 0.00 to 0.10 Cu |m| 0.72 to 0.76
Our code's search              -94235.59989  1.934     Cu |m| 0.71 to 0.75
U-ramping                      -94235.57092  1.745     O |m| 0.00 to 0.10 Cu |m| 0.72 to 0.76

The state that goes on, after relaxation of the cell and atoms in r²SCAN+U+D4, polymorph S29
state      atoms  volume (Å³ an atom)  space group  E (eV)        gap (eV)  moments (μB)
filling 1  52     11.128               P-1          -94240.50381  1.743     O |m| 0.00 to 0.10 Cu |m| 0.72 to 0.76

The primitive cell to which the supercells and wavevectors below refer, and its spins, polymorph S29
a =   5.3322   0.0018   0.0091  (Å; length 5.332)
b =  -1.5085   7.0798  -0.0228  (Å; length 7.239)
c =  -0.1739  -2.9700  15.3349  (Å; length 15.621)
element  fractional position   moment (μB)
Cu       0.2859 0.5675 0.3731  +0.76
Cu       0.2312 0.9688 0.3856  +0.77
Cu       0.7590 0.2643 0.3810  +0.73
Cu       0.8431 0.1260 0.1593  +0.72
Cu       0.7076 0.5077 0.1402  +0.75
Cu       0.2421 0.7363 0.6188  +0.73
Cu       0.2934 0.4929 0.8596  +0.75
Cu       0.1581 0.8748 0.8406  +0.72
Cu       0.7701 0.0318 0.6142  +0.77
Cu       0.7153 0.4331 0.6268  +0.76

Collinear spin orders in r²SCAN+U, polymorph S29: the lowest 14 of 38, each against parallel spins in its own supercell (rows of the matrix on the primitive cell)
supercell    spins                 above parallel (meV a primitive cell)  gap (eV)
100/011/002  uddduddududuuuduudud  -84.278                                1.92
101/010/002  uduudududududdududud  -75.355                                2.08
100/011/002  uddudddududuuduuudud  -73.277                                1.85
100/010/001  udddududdu            -72.731                                1.96
100/010/001  uduudududu            -72.690                                1.90
100/010/001  uuddududdu            -72.323                                1.93
100/010/001  uuddududuu            -71.811                                1.90
100/010/001  ududuuuddu            -70.943                                1.91
100/010/001  ududududdu            -70.842                                1.99
100/010/001  uduududuud            -67.367                                1.92
100/010/001  uddudddudu            -60.307                                1.93
100/010/001  uuduuuddud            -60.028                                1.95
101/011/002  duuduuddduudduddduud  -59.179                                1.94
101/011/002  uuuduuuuuudddduduudd  -58.491                                1.93

The order that is called the lowest from here on, polymorph S29
uddduddududuuuduudud in 100/011/002

Heisenberg fit, E = −Σ J s·s′ over pairs of unit spins within 7.0 Å, polymorph S29: 38 orders, rms energy 53.406 meV, rms miss of an order that is left out 9.374 meV
pair   distance (Å)  pairs a cell  J (meV)         error (meV)
Cu–Cu  2.95–3.06     4             -2.223          0.545
Cu–Cu  3.17–3.20     4             -1.968          0.638
Cu–Cu  3.48–3.64     4             -0.086          0.557
Cu–Cu  3.69–3.83     4             -0.113          0.541
Cu–Cu  4.29–4.47     14            -0.081          0.346
Cu–Cu  4.52–4.64     4             0.258           0.481
Cu–Cu  4.85–4.98     11            0.002           0.368
Cu–Cu  5.13–5.25     7             0.070           0.497
Cu–Cu  5.33–5.51     14            0.225           0.169
Cu–Cu  5.59–5.76     7             0.463           0.362
Cu–Cu  5.91–6.09     10            -1.670          0.335
Cu–Cu  6.12–6.31     12            -0.769          0.315
Cu–Cu  6.37–6.55     10            -0.077          0.276
Cu–Cu  6.65–6.84     12            not determined
Cu–Cu  6.90–6.98     6             not determined

Our DFT code, HSE06, polymorph S29, the lowest order, run in supercell 100/011/002
Crystal: 104 atoms, lattice volume = 1157.273 Å³
Magnetization: 0.0000 μB (442.0000 up, 442.0000 down)
Absolute magnetization: 20.0190 μB (∫|ρ↑−ρ↓|, with the PAW one-centre terms)
E sigma→0 (E₀):  -188185.903341 eV

Our DFT code, HSE06, polymorph S29, a rival (uddudddududuuduuudud in 100/011/002), run in supercell 100/011/002
Crystal: 104 atoms, lattice volume = 1157.273 Å³
Magnetization: 0.0000 μB (442.0000 up, 442.0000 down)
Absolute magnetization: 20.0706 μB (∫|ρ↑−ρ↓|, with the PAW one-centre terms)
E sigma→0 (E₀):  -188185.891313 eV

That rival above the lowest order, polymorph S29. It is the closest among the orders that fit one supercell with the lowest, kept their moments before the hybrid and differ from it in the fitted pairs' alignments. The hybrid's difference is rounded to a hundredth of a meV
functional  meV a primitive cell
r²SCAN+U    11.000
HSE06       6.010
other orders that lie below that rival in r²SCAN+U and weren't run in HSE06: 1, the nearest within 8.923 meV of the lowest

Classical Monte Carlo on the fitted couplings, without anisotropy, polymorph S29. Those that aren't determined keep the damped fit's own values. The order parameter m is the root of the spins' share in their strongest wavevector, and the other columns are the largest cell's. χ is from the net moment's mean square with nothing subtracted, so in a cell with a net moment it grows with the cell
T (K)  m, 480 spins  m, 960 spins  m, 3840 spins  C (k_B a spin)  χ (μB/T a spin)  net moment / saturation  wavevector
6.84   0.801         0.798         0.794          1.07            0.00151          0.004                    0 0.5 0
9.08   0.775         0.768         0.765          1.07            0.00187          0.005                    0 0.5 0
11.2   0.741         0.736         0.730          1.25            0.00175          0.006                    0 0.5 0
14.9   0.660         0.648         0.636          1.31            0.00178          0.007                    0 0.5 0
19.8   0.467         0.457         0.433          1.61            0.00159          0.007                    0 0.5 0
24.4   0.268         0.206         0.122          0.75            0.00184          0.009                    0 0.5 0.25
32.5   0.246         0.181         0.097          0.32            0.0017           0.010                    0 0.5 0.25
43.1   0.244         0.178         0.093          0.23            0.00154          0.011                    0.083 0.375 0.75
53.2   0.241         0.176         0.092          0.11            0.00135          0.011                    0 0.125 0.75

Peaks in that Monte Carlo, polymorph S29
spins  peak of m's variance (K)  maximum of smoothed C (K)  its height (k_B a spin)
480    21.32                     21.2                       1.50
960    21.76                     18.4                       1.82
3840   21.48                     21.2                       1.80
peak of m's variance for 8 sets of couplings drawn from the fit's errors, each cooled through half as many temperatures, 480 spins (K): 18.87, 20.42, 22.65, 21.4, 4.19, 20.87, 16.19, 13.15
their standard deviation (K): 6.1
m at the lowest temperature (1.09 K), from the smallest cell to the largest: 0.868, 0.867, 0.867
the largest cell's strongest wavevector at the 47 temperatures below the peak: 0 0.5 0 at 47
its highest m there: 0.867

The lowest order after its own relaxation in r²SCAN+U+D4, polymorph S29. A supercell has its own k-mesh, so this energy doesn't compare with the primitive cell's
state         atoms  volume (Å³ an atom)  space group  E (eV)         gap (eV)  moments (μB)
lowest order  104    11.132               P-1          -188481.18607  1.941     Cu |m| 0.71 to 0.75



Our DFT code, the lowest of the runs with spin–orbit coupling, polymorph S29. Fully relativistic potentials give this energy a zero of its own.
r²SCAN+U gives a shell that isn't half full too little orbital moment, in an f shell by several times, so its orbital and total moments here are unreliable
Magnetization: |M| = 0.0000 μB,  M = (-0.0000, -0.0000, +0.0000) μB
E sigma→0 (E₀):  -188429.560757 eV
--- Hubbard shell moments (per corrected site; Tr N in electrons; μ in μ_B) ---
  shell 0 (Cu): Tr N=9.2232  μ_S=(-0.3799, +0.4620, +0.3868)  μ_L=(-0.0405, +0.0353, +0.0326)  μ=(-0.4204, +0.4974, +0.4194)
  shell 1 (Cu): Tr N=9.2177  μ_S=(+0.3829, -0.4656, -0.3899)  μ_L=(+0.0400, -0.0358, -0.0332)  μ=(+0.4229, -0.5013, -0.4231)
  shell 2 (Cu): Tr N=9.2543  μ_S=(+0.3571, -0.4343, -0.3640)  μ_L=(+0.0196, -0.0096, -0.0290)  μ=(+0.3766, -0.4440, -0.3930)
  shell 3 (Cu): Tr N=9.2527  μ_S=(+0.3607, -0.4391, -0.3681)  μ_L=(+0.0083, -0.0364, -0.0481)  μ=(+0.3690, -0.4755, -0.4162)
  shell 4 (Cu): Tr N=9.2197  μ_S=(-0.3818, +0.4645, +0.3887)  μ_L=(-0.0554, +0.0506, +0.0446)  μ=(-0.4372, +0.5151, +0.4333)
  (the other shells' lines are left out)

Our DFT code, high-frequency dielectric tensor by linear response in HSE06, polymorph S29, and the hybrid's share of exact exchange
  3.168    0.034   -0.070
  0.034    3.226    0.026
 -0.070    0.026    3.149
3 / trace = 3 / 9.542 = 0.314

On the structure relaxed in r2SCAN+EpsX+D4, polymorph S29 (104 atoms, P-1, 10.917 Å³ an atom). The gaps are between the points of a coarse k-mesh, and so are upper limits
method and order                E (eV)         gap (eV)  net moment (μB)  moments (μB)
r2SCAN+EpsX+D4, lowest order    -188418.30322  6.349     0.0              Cu |m| 0.82 to 0.85
r2SCAN+EpsX+D4, parallel spins  -188418.2941   6.27      20.0             Cu |m| 0.82 to 0.85
HSE06+D4, lowest order          -188207.3516   3.662     0.0              Cu |m| 0.76 to 0.79

The lowest order's own cell after that relaxation, and its moments over 0.3 μB, polymorph S29
a =  -5.2932  -0.0031  -0.0105  (Å; length 5.293)
b =   2.3019  14.0990  -0.0494  (Å; length 14.286)
c =   1.6648  -4.0763 -15.1966  (Å; length 15.822)
element  fractional position   moment (μB)
Cu       0.8094 0.0968 0.6264  +0.84
Cu       0.0658 0.2918 0.6156  -0.85
Cu       0.1836 0.9409 0.6182  -0.82
Cu       0.1402 0.9823 0.8419  -0.82
Cu       0.4725 0.1827 0.8592  +0.84
Cu       0.8158 0.0595 0.3820  -0.82
Cu       0.5268 0.8177 0.1410  -0.84
Cu       0.8590 0.0181 0.1582  +0.82
Cu       0.9336 0.7086 0.3846  -0.84
Cu       0.1900 0.9036 0.3739  +0.84
Cu       0.3094 0.5968 0.6264  -0.84
Cu       0.5658 0.7919 0.6156  +0.85
Cu       0.6836 0.4409 0.6182  +0.82
Cu       0.6402 0.4823 0.8419  +0.82
Cu       0.9725 0.6827 0.8592  -0.84
Cu       0.3158 0.5595 0.3820  +0.82
Cu       0.0267 0.3177 0.1410  +0.84
Cu       0.3590 0.5181 0.1582  -0.82
Cu       0.4336 0.2086 0.3846  +0.84
Cu       0.6901 0.4036 0.3739  -0.84

### Limits

An order is the lowest only among the collinear ones that were tried, and on the one state of the open shells that they started from. Any temperature is for classical spins with fitted couplings. For an open f shell that isn't half filled, those leave out the shell's large anisotropy, and the temperature is no prediction.

## Charges and bonding of CaCu5P4O16 in polymorph S29

It is one ordered structure, in space group P-1.

Bader's analysis divides space at the surfaces across which the electron density has no gradient, so that each nucleus has a basin. The basins were found in the density of all electrons, rebuilt from the projector-augmented waves, with the weights of Yu and Trinkle in critic2. The smooth valence density was then added up in them, since a grid can't resolve the cusps at the nuclei.

The cell has 52 atoms, and these vectors in Å, which fix the axes x, y and z and all fractional coordinates: a₁ = (5.3351, 0.0000, 0.0000); a₂ = (-1.5117, 7.0655, 0.0000); a₃ = (-0.1991, -2.9199, 15.3171). The density is that of r²SCAN+rVV10 in VASP at 600 eV, on a 3×3×1 mesh of k-points, and is tabulated on a grid of 80×108×240 points. A Hubbard U − J of 3.3 eV on the d shell of Cu is added, as calculated in VASP for this composition, chosen within the range tried to match HSE06's moment, and the structure is kept as it was relaxed, without a U and with the relaxation's own spins. The spins are in the lowest collinear order that was found for a cell of 52 atoms, with opposed sublattices.

```
       N       E                     dE             d eps       ncg     rms          rms(c)
DAV:   1     0.143362483181E+05    0.14336E+05   -0.21108E+05  7272   0.338E+03
DAV:   2     0.374854550088E+04   -0.10588E+05   -0.97938E+04  6992   0.140E+03
DAV:   3     0.426299946673E+03   -0.33222E+04   -0.30733E+04  9088   0.937E+02
DAV:   4    -0.371907191867E+03   -0.79821E+03   -0.71931E+03 10176   0.614E+02
DAV:   5    -0.599985077153E+03   -0.22808E+03   -0.20619E+03 10328   0.385E+02
DAV:   6    -0.641409272776E+03   -0.41424E+02   -0.40172E+02 10872   0.159E+02    0.544E+01
DAV:   7    -0.485073779033E+03    0.15634E+03   -0.22493E+02 10104   0.196E+02    0.533E+01
DAV:   8    -0.474984509094E+03    0.10089E+02   -0.96460E+01 10208   0.139E+02    0.302E+01
DAV:   9    -0.468828903719E+03    0.61556E+01   -0.39030E+01 10760   0.919E+01    0.198E+01
DAV:  10    -0.471372524875E+03   -0.25436E+01   -0.11337E+01 10720   0.507E+01    0.158E+01
DAV:  11    -0.472829506428E+03   -0.14570E+01   -0.51204E+00 10824   0.443E+01    0.987E+00
DAV:  12    -0.473303018989E+03   -0.47351E+00   -0.34922E+00 10688   0.374E+01    0.523E+00
DAV:  13    -0.473548962521E+03   -0.24594E+00   -0.14558E+00 10064   0.231E+01    0.156E+00
DAV:  14    -0.473590455862E+03   -0.41493E-01   -0.29185E-01  9296   0.105E+01    0.912E-01
DAV:  15    -0.473589393482E+03    0.10624E-02   -0.66046E-02 10560   0.446E+00    0.578E-01
DAV:  16    -0.473588062247E+03    0.13312E-02   -0.15252E-02 10472   0.261E+00    0.352E-01
DAV:  17    -0.473586720952E+03    0.13413E-02   -0.47098E-03 10416   0.154E+00    0.181E-01
DAV:  18    -0.473585905717E+03    0.81524E-03   -0.27049E-03 10344   0.108E+00    0.131E-01
DAV:  19    -0.473585292426E+03    0.61329E-03   -0.11927E-03 10504   0.106E+00    0.924E-02
DAV:  20    -0.473585064735E+03    0.22769E-03   -0.15586E-03 10560   0.855E-01    0.684E-02
DAV:  21    -0.473584967839E+03    0.96896E-04   -0.69549E-04  9568   0.407E-01    0.538E-02
DAV:  22    -0.473584764661E+03    0.20318E-03   -0.30684E-04  7408   0.719E-01    0.332E-02
DAV:  23    -0.473584704597E+03    0.60064E-04   -0.37881E-04  7656   0.583E-01    0.216E-02
DAV:  24    -0.473584749984E+03   -0.45388E-04   -0.45328E-04  8728   0.222E-01    0.167E-02
DAV:  25    -0.473584752447E+03   -0.24623E-05   -0.62629E-05  5336   0.117E-01
   1 F= -.47358475E+03 E0= -.47358475E+03  d E =-.967616E-55  mag=    -2.0001
```

This is critic2's table, with the atoms in order of atomic number. Volumes are in bohr³, each of 0.14818 Å³. The last column has the valence electrons in each basin, and the columns cp, ncp and mult, which label the sites, aren't used. Nor are Pop and Lap, the sums of the whole density and its Laplacian, which the cusps spoil.

```
* Integrated atomic properties
# Integrable properties 1 to 4
# Id   cp   ncp   Name  Z   mult     Volume            Pop             Lap          electrons
  1    1    1      O    8   --   8.52224957E+01  9.40491521E+00 -3.24734452E-02  7.43113216E+00
  2    2    2      O    8   --   9.02518310E+01  9.47181083E+00  7.61850796E-02  7.46501259E+00
  3    3    3      O    8   --   1.07091386E+02  9.42531671E+00  2.08703635E-01  7.44366216E+00
  4    4    4      O    8   --   9.99976138E+01  9.45009938E+00 -2.63022510E-01  7.45364699E+00
  5    5    5      O    8   --   9.69977332E+01  9.46444091E+00  2.39331916E+00  7.47901125E+00
  6    6    6      O    8   --   7.52019541E+01  9.43553146E+00 -1.45662730E+00  7.42316181E+00
  7    7    7      O    8   --   9.09138085E+01  9.48724454E+00  3.94080728E-01  7.46582973E+00
  8    8    8      O    8   --   8.89821637E+01  9.41851701E+00 -4.15855727E-01  7.43882688E+00
  9    9    9      O    8   --   8.37452123E+01  9.42109534E+00 -5.53008120E-02  7.42768107E+00
  10   10   10     O    8   --   9.01591811E+01  9.40622116E+00  1.83662744E-01  7.42106840E+00
  11   11   11     O    8   --   1.01583024E+02  9.55616404E+00  2.39336651E+00  7.53737296E+00
  12   12   12     O    8   --   9.90755718E+01  9.46081258E+00 -1.78687555E-01  7.45296073E+00
  13   13   13     O    8   --   8.75926353E+01  9.48645148E+00 -7.05460604E-02  7.44132336E+00
  14   14   14     O    8   --   8.67135241E+01  9.45707692E+00  5.61206427E-02  7.46798381E+00
  15   15   15     O    8   --   7.60016297E+01  9.42979101E+00  2.25269892E+00  7.42772379E+00
  16   16   16     O    8   --   9.02288507E+01  9.43818760E+00 -2.06302479E-01  7.45738523E+00
  17   17   2      O    8   --   9.02522980E+01  9.47180841E+00  7.62254968E-02  7.46502745E+00
  18   18   1      O    8   --   8.52225860E+01  9.40492142E+00 -3.25048908E-02  7.43114412E+00
  19   19   4      O    8   --   9.99982416E+01  9.45008865E+00 -2.62985787E-01  7.45367600E+00
  20   20   3      O    8   --   1.07091868E+02  9.42530600E+00  2.08781210E-01  7.44369104E+00
  21   21   8      O    8   --   8.89822678E+01  9.41851570E+00 -4.15910696E-01  7.43883431E+00
  22   22   7      O    8   --   9.09137232E+01  9.48723773E+00  3.94149324E-01  7.46583530E+00
  23   23   6      O    8   --   7.52020227E+01  9.43553788E+00 -1.45657182E+00  7.42317257E+00
  24   24   5      O    8   --   9.69978041E+01  9.46443602E+00  2.39321117E+00  7.47902588E+00
  25   25   10     O    8   --   9.01592590E+01  9.40621430E+00  1.83746792E-01  7.42108589E+00
  26   26   9      O    8   --   8.37456506E+01  9.42108405E+00 -5.52648652E-02  7.42770211E+00
  27   27   12     O    8   --   9.90753334E+01  9.46080563E+00 -1.78798888E-01  7.45295111E+00
  28   28   11     O    8   --   1.01583100E+02  9.55616325E+00  2.39304134E+00  7.53737685E+00
  29   29   16     O    8   --   9.02293563E+01  9.43817850E+00 -2.06294030E-01  7.45740990E+00
  30   30   15     O    8   --   7.60019026E+01  9.42978562E+00  2.25258077E+00  7.42773908E+00
  31   31   14     O    8   --   8.67140854E+01  9.45706556E+00  5.60441448E-02  7.46800425E+00
  32   32   13     O    8   --   8.75930437E+01  9.48644715E+00 -7.05937628E-02  7.44134162E+00
  33   33   17     P    15  --   2.01791275E+01  1.12005309E+01 -8.32823024E-01  1.27280976E+00
  34   34   18     P    15  --   1.99155641E+01  1.13731653E+01 -9.65448011E-02  1.26543759E+00
  35   35   19     P    15  --   2.00682765E+01  1.10479305E+01  1.01149429E-01  1.27072483E+00
  36   36   20     P    15  --   1.96356308E+01  1.15947622E+01 -4.78631839E-01  1.26095741E+00
  37   37   18     P    15  --   1.99155558E+01  1.13731643E+01 -9.65585864E-02  1.26543706E+00
  38   38   17     P    15  --   2.01790948E+01  1.12005294E+01 -8.32816728E-01  1.27280842E+00
  39   39   20     P    15  --   1.96356067E+01  1.15947583E+01 -4.78629713E-01  1.26095592E+00
  40   40   19     P    15  --   2.00682440E+01  1.10479232E+01  1.01153634E-01  1.27072166E+00
  41   41   21     Ca   20  --   8.07846735E+01  2.22096496E+01 -4.18776830E+00  8.34005454E+00
  42   42   21     Ca   20  --   8.07848179E+01  2.22096432E+01 -4.18742997E+00  8.34006061E+00
  43   43   22     Cu   29  --   6.47692187E+01  2.70455978E+01  1.15671861E-01  1.76491737E+01
  44   44   23     Cu   29  --   6.50488849E+01  2.74334443E+01 -3.84181814E-02  1.76435206E+01
  45   45   24     Cu   29  --   7.15421056E+01  2.65365396E+01  5.59279889E-02  1.76893738E+01
  46   46   25     Cu   29  --   6.77885290E+01  2.68410146E+01 -9.90916297E-02  1.77091570E+01
  47   47   26     Cu   29  --   6.86919276E+01  2.67078904E+01  1.81240647E-01  1.76648932E+01
  48   48   24     Cu   29  --   7.15421345E+01  2.65365016E+01  5.59235519E-02  1.76893904E+01
  49   49   26     Cu   29  --   6.86915656E+01  2.67078774E+01  1.81255265E-01  1.76648861E+01
  50   50   25     Cu   29  --   6.77884640E+01  2.68410163E+01 -9.90710793E-02  1.77091636E+01
  51   51   23     Cu   29  --   6.50488736E+01  2.74334311E+01 -3.83910798E-02  1.76435137E+01
  52   52   22     Cu   29  --   6.47693219E+01  2.70455793E+01  1.15675510E-01  1.76491665E+01
------------------------------------------------------------------------------------------------
  Sum                            3.89636877E+03  7.06408221E+02 -1.98147054E-13  4.42000007E+02
```

critic2 took 6.9 s, reading the grids included, with 16 threads (Intel(R) Xeon(R) Processor @ 2.80GHz).

The basins hold 442.000 of the cell's 442 valence electrons, and fill 577.38 of its 577.38 Å³. An atom's charge is the valence count that the calculation gives it, less the electrons N in its basin. Its radius is that of a sphere of the basin's volume.

The moments are sums of VASP's spin density in soft-edged spheres round the atoms, as large as can be without overlapping (radii Cu 0.86 Å). They miss the spin between the spheres, so they can lie below VASP's projected moments.

| Site | Atoms | Fractional position | Valence | N | Charge (e) | Volume (Å³) | Radius (Å) | Moment in a sphere (μB) |
| --- | --- | --- | --- | --- | --- | --- | --- | --- |
| Ca | 2 | 0.311 0.834 0.075 | 10 | 8.340 | +1.660 | 11.97 | 1.42 | 0.00, 0.00 |
| Cu1 | 2 | 0.279 0.568 0.372 | 19 | 17.649 | +1.351 | 9.60 | 1.32 | +0.79, +0.79 |
| Cu2 | 2 | 0.240 0.970 0.388 | 19 | 17.643 | +1.357 | 9.64 | 1.32 | -0.79, -0.79 |
| Cu3 | 2 | 0.760 0.265 0.381 | 19 | 17.689 | +1.311 | 10.60 | 1.36 | -0.76, -0.76 |
| Cu4 | 2 | 0.843 0.129 0.159 | 19 | 17.709 | +1.291 | 10.05 | 1.34 | -0.76, -0.76 |
| Cu5 | 2 | 0.697 0.514 0.142 | 19 | 17.665 | +1.335 | 10.18 | 1.34 | +0.78, +0.78 |
| P1 | 2 | 0.204 0.314 0.026 | 5 | 1.273 | +3.727 | 2.99 | 0.89 | 0.00, 0.00 |
| P2 | 2 | 0.828 0.687 0.480 | 5 | 1.265 | +3.735 | 2.95 | 0.89 | 0.00, 0.00 |
| P3 | 2 | 0.688 0.846 0.278 | 5 | 1.271 | +3.729 | 2.97 | 0.89 | 0.00, 0.00 |
| P4 | 2 | 0.339 0.223 0.241 | 5 | 1.261 | +3.739 | 2.91 | 0.89 | 0.00, 0.00 |
| O1 | 2 | 0.094 0.755 0.442 | 6 | 7.431 | -1.431 | 12.63 | 1.44 | 0.00, 0.00 |
| O2 | 2 | 0.939 0.264 0.067 | 6 | 7.465 | -1.465 | 13.37 | 1.47 | -0.03, -0.03 |
| O3 | 2 | 0.825 0.681 0.256 | 6 | 7.444 | -1.444 | 15.87 | 1.56 | +0.02, +0.02 |
| O4 | 2 | 0.199 0.386 0.261 | 6 | 7.454 | -1.454 | 14.82 | 1.52 | +0.02, +0.02 |
| O5 | 2 | 0.365 0.503 0.078 | 6 | 7.479 | -1.479 | 14.37 | 1.51 | +0.03, +0.03 |
| O6 | 2 | 0.099 0.375 0.433 | 6 | 7.423 | -1.423 | 11.14 | 1.39 | -0.01, -0.01 |
| O7 | 2 | 0.883 0.665 0.067 | 6 | 7.466 | -1.466 | 13.47 | 1.48 | +0.04, +0.04 |
| O8 | 2 | 0.660 0.513 0.419 | 6 | 7.439 | -1.439 | 13.19 | 1.47 | -0.05, -0.05 |
| O9 | 2 | 0.593 0.290 0.196 | 6 | 7.428 | -1.428 | 12.41 | 1.44 | -0.01, -0.01 |
| O10 | 2 | 0.425 0.782 0.318 | 6 | 7.421 | -1.421 | 13.36 | 1.47 | 0.00, 0.00 |
| O11 | 2 | 0.346 0.149 0.018 | 6 | 7.537 | -1.537 | 15.05 | 1.53 | 0.00, 0.00 |
| O12 | 2 | 0.685 0.848 0.500 | 6 | 7.453 | -1.453 | 14.68 | 1.52 | -0.03, -0.03 |
| O13 | 2 | 0.859 0.017 0.341 | 6 | 7.441 | -1.441 | 12.98 | 1.46 | -0.04, -0.04 |
| O14 | 2 | 0.621 0.914 0.193 | 6 | 7.468 | -1.468 | 12.85 | 1.45 | -0.04, -0.04 |
| O15 | 2 | 0.422 0.161 0.325 | 6 | 7.428 | -1.428 | 11.26 | 1.39 | -0.08, -0.08 |
| O16 | 2 | 0.163 0.051 0.181 | 6 | 7.457 | -1.457 | 13.37 | 1.47 | -0.04, -0.04 |

For an error bar the charges were found again in r²SCAN+U with lighter settings: 500 eV, a 2×2×1 mesh, a grid of 64×90×192 points and no rVV10.

```
* Integrated atomic properties
# Integrable properties 1 to 4
# Id   cp   ncp   Name  Z   mult     Volume            Pop             Lap          electrons
  1    1    1      O    8   --   8.51568239E+01  9.83286343E+00  8.39943773E-01  7.42585643E+00
  2    2    2      O    8   --   8.99398760E+01  9.59172218E+00  7.88148445E-01  7.45818991E+00
  3    3    3      O    8   --   1.07165471E+02  9.46833002E+00 -1.09442062E+00  7.43836879E+00
  4    4    4      O    8   --   9.98979642E+01  9.49298544E+00 -7.94063092E-01  7.44729922E+00
  5    5    5      O    8   --   9.68978450E+01  9.47189374E+00 -9.78760288E-01  7.47227175E+00
  6    6    6      O    8   --   7.50530964E+01  9.40392371E+00  3.88479369E-01  7.41722169E+00
  7    7    7      O    8   --   9.07031297E+01  9.43860596E+00  1.26698370E+00  7.45932347E+00
  8    8    8      O    8   --   8.89211931E+01  9.40499931E+00 -3.05170075E-01  7.43326049E+00
  9    9    9      O    8   --   8.37020627E+01  9.44244556E+00 -2.41267692E-01  7.42222604E+00
  10   10   10     O    8   --   9.00896235E+01  9.44930520E+00  6.96836797E-01  7.41583055E+00
  11   11   11     O    8   --   1.01651624E+02  9.49921991E+00 -2.14942385E+00  7.53312795E+00
  12   12   12     O    8   --   9.90585434E+01  9.51016731E+00 -1.50264128E+00  7.44783904E+00
  13   13   13     O    8   --   8.75525989E+01  9.39143675E+00  9.67709417E-02  7.43627803E+00
  14   14   14     O    8   --   8.66068710E+01  9.48751800E+00  9.84148595E-01  7.46235883E+00
  15   15   15     O    8   --   7.58279002E+01  9.37547550E+00 -9.59439963E-03  7.42171003E+00
  16   16   16     O    8   --   8.99396110E+01  9.38584720E+00  2.49164138E-01  7.45028912E+00
  17   17   2      O    8   --   8.99398760E+01  9.59172218E+00  7.88148445E-01  7.45818991E+00
  18   18   1      O    8   --   8.51568239E+01  9.83286343E+00  8.39943773E-01  7.42585643E+00
  19   19   4      O    8   --   9.98979642E+01  9.49298544E+00 -7.94063092E-01  7.44729922E+00
  20   20   3      O    8   --   1.07165471E+02  9.46833002E+00 -1.09442062E+00  7.43836879E+00
  21   21   8      O    8   --   8.89211931E+01  9.40499931E+00 -3.05170075E-01  7.43326049E+00
  22   22   7      O    8   --   9.07031297E+01  9.43860596E+00  1.26698370E+00  7.45932347E+00
  23   23   6      O    8   --   7.50530964E+01  9.40392371E+00  3.88479369E-01  7.41722169E+00
  24   24   5      O    8   --   9.68978450E+01  9.47189374E+00 -9.78760288E-01  7.47227175E+00
  25   25   10     O    8   --   9.00896235E+01  9.44930520E+00  6.96836797E-01  7.41583055E+00
  26   26   9      O    8   --   8.37020627E+01  9.44244556E+00 -2.41267692E-01  7.42222604E+00
  27   27   12     O    8   --   9.90585434E+01  9.51016731E+00 -1.50264128E+00  7.44783904E+00
  28   28   11     O    8   --   1.01651624E+02  9.49921991E+00 -2.14942385E+00  7.53312795E+00
  29   29   16     O    8   --   8.99396110E+01  9.38584720E+00  2.49164138E-01  7.45028912E+00
  30   30   15     O    8   --   7.58279002E+01  9.37547550E+00 -9.59439963E-03  7.42171003E+00
  31   31   14     O    8   --   8.66068710E+01  9.48751800E+00  9.84148595E-01  7.46235883E+00
  32   32   13     O    8   --   8.75525989E+01  9.39143675E+00  9.67709417E-02  7.43627803E+00
  33   33   17     P    15  --   2.05061931E+01  1.26426066E+01 -8.40605841E-01  1.29382027E+00
  34   34   18     P    15  --   2.02250185E+01  1.18826363E+01  3.57667172E-02  1.28646922E+00
  35   35   19     P    15  --   2.03902963E+01  1.19398036E+01  3.64958195E-02  1.29170654E+00
  36   36   20     P    15  --   1.99348435E+01  1.14938834E+01 -3.92494695E-01  1.28262955E+00
  37   37   18     P    15  --   2.02250185E+01  1.18826363E+01  3.57667172E-02  1.28646922E+00
  38   38   17     P    15  --   2.05061931E+01  1.26426066E+01 -8.40605841E-01  1.29382027E+00
  39   39   20     P    15  --   1.99348435E+01  1.14938834E+01 -3.92494695E-01  1.28262955E+00
  40   40   19     P    15  --   2.03902963E+01  1.19398036E+01  3.64958195E-02  1.29170654E+00
  41   41   21     Ca   20  --   8.10572012E+01  1.90779991E+01  2.32250460E+00  8.34062388E+00
  42   42   21     Ca   20  --   8.10572012E+01  1.90779991E+01  2.32250460E+00  8.34062388E+00
  43   43   22     Cu   29  --   6.48390505E+01  2.74906531E+01 -2.08777802E-01  1.76512050E+01
  44   44   23     Cu   29  --   6.51193003E+01  2.61188496E+01 -2.18264662E-01  1.76451766E+01
  45   45   24     Cu   29  --   7.14269637E+01  2.74109159E+01  1.05079557E+00  1.76901819E+01
  46   46   25     Cu   29  --   6.77340070E+01  2.63726637E+01 -1.01818726E-01  1.77104554E+01
  47   47   26     Cu   29  --   6.87872787E+01  2.61645685E+01  8.12645375E-02  1.76662815E+01
  48   48   24     Cu   29  --   7.14269637E+01  2.74109159E+01  1.05079557E+00  1.76901819E+01
  49   49   26     Cu   29  --   6.87872787E+01  2.61645685E+01  8.12645375E-02  1.76662815E+01
  50   50   25     Cu   29  --   6.77340070E+01  2.63726637E+01 -1.01818726E-01  1.77104554E+01
  51   51   23     Cu   29  --   6.51193003E+01  2.61188496E+01 -2.18264662E-01  1.76451766E+01
  52   52   22     Cu   29  --   6.48390505E+01  2.74906531E+01 -2.08777802E-01  1.76512050E+01
------------------------------------------------------------------------------------------------
  Sum                            3.89636877E+03  7.04482638E+02  1.98932537E-12  4.42000003E+02
```

critic2 took 5.9 s, reading the grids included, with 16 threads (AMD EPYC).

Then they were found with those settings in the hybrid HSE06, with no U.

```
       N       E                     dE             d eps       ncg     rms          rms(c)
DAV:   1    -0.427341321145E+03   -0.42734E+03   -0.51590E+00  6864   0.297E+01    0.209E+00
DAV:   2    -0.427368974749E+03   -0.27654E-01   -0.57140E-01  7128   0.126E+01    0.194E+00
DAV:   3    -0.427367873809E+03    0.11009E-02   -0.17188E-01  7144   0.585E+00    0.167E+00
DAV:   4    -0.427371328356E+03   -0.34545E-02   -0.32080E-02  5772   0.192E+00    0.133E+00
DAV:   5    -0.427371742389E+03   -0.41403E-03   -0.98840E-03  4556   0.124E+00    0.102E+00
DAV:   6    -0.427371509416E+03    0.23297E-03   -0.15005E-03  2160   0.736E-01    0.773E-01
DAV:   7    -0.427371339415E+03    0.17000E-03   -0.16423E-03  2140   0.459E-01    0.583E-01
DAV:   8    -0.427371208923E+03    0.13049E-03   -0.12113E-03  2060   0.549E-01    0.441E-01
DAV:   9    -0.427371120251E+03    0.88672E-04   -0.12072E-03  2068   0.448E-01    0.333E-01
DAV:  10    -0.427371042846E+03    0.77405E-04   -0.79891E-04  2048   0.570E-01    0.251E-01
DAV:  11    -0.427371033593E+03    0.92530E-05   -0.10406E-03  2048   0.345E-01    0.188E-01
DAV:  12    -0.427371035621E+03   -0.20282E-05   -0.77672E-04  2024   0.590E-01    0.141E-01
DAV:  13    -0.427371049448E+03   -0.13827E-04   -0.63933E-04  2024   0.308E-01    0.106E-01
DAV:  14    -0.427371072446E+03   -0.22997E-04   -0.54075E-04  2024   0.460E-01
   1 F= -.42737107E+03 E0= -.42737107E+03  d E =-.287935-107  mag=    -2.0000
```

```
* Integrated atomic properties
# Integrable properties 1 to 4
# Id   cp   ncp   Name  Z   mult     Volume            Pop             Lap          electrons
  1    1    1      O    8   --   8.51100503E+01  9.83551071E+00  8.02468830E-01  7.42774322E+00
  2    2    2      O    8   --   8.99096717E+01  9.59471722E+00  7.92987624E-01  7.46207059E+00
  3    3    3      O    8   --   1.07311177E+02  9.47114292E+00 -1.02269139E+00  7.44132060E+00
  4    4    4      O    8   --   9.99457158E+01  9.49470920E+00 -7.59118333E-01  7.44907537E+00
  5    5    5      O    8   --   9.69874252E+01  9.47405286E+00 -9.99077440E-01  7.47542463E+00
  6    6    6      O    8   --   7.49987553E+01  9.40542684E+00  3.42121932E-01  7.41793018E+00
  7    7    7      O    8   --   9.07005116E+01  9.44014553E+00  1.23982975E+00  7.46168753E+00
  8    8    8      O    8   --   8.89442610E+01  9.40914040E+00 -3.18876275E-01  7.43658735E+00
  9    9    9      O    8   --   8.36770639E+01  9.44511005E+00 -2.72548755E-01  7.42517221E+00
  10   10   10     O    8   --   9.00503962E+01  9.45132883E+00  7.07803408E-01  7.41733569E+00
  11   11   11     O    8   --   1.01773646E+02  9.50228419E+00 -2.11866542E+00  7.53737921E+00
  12   12   12     O    8   --   9.91238363E+01  9.51221895E+00 -1.53964822E+00  7.44901061E+00
  13   13   13     O    8   --   8.75745288E+01  9.39593531E+00  1.31932827E-01  7.44009393E+00
  14   14   14     O    8   --   8.65573917E+01  9.48910202E+00  9.73566440E-01  7.46429107E+00
  15   15   15     O    8   --   7.57656072E+01  9.37660115E+00 -1.18086733E-02  7.42230945E+00
  16   16   16     O    8   --   8.99814048E+01  9.38756270E+00  2.43949311E-01  7.45247963E+00
  17   17   2      O    8   --   8.99096831E+01  9.59471731E+00  7.92987860E-01  7.46207074E+00
  18   18   1      O    8   --   8.51100446E+01  9.83551050E+00  8.02460712E-01  7.42774320E+00
  19   19   4      O    8   --   9.99457314E+01  9.49470919E+00 -7.59118672E-01  7.44907566E+00
  20   20   3      O    8   --   1.07311201E+02  9.47114257E+00 -1.02269145E+00  7.44132093E+00
  21   21   8      O    8   --   8.89442809E+01  9.40913963E+00 -3.18873512E-01  7.43658725E+00
  22   22   7      O    8   --   9.07005327E+01  9.44014544E+00  1.23983322E+00  7.46168794E+00
  23   23   6      O    8   --   7.49987782E+01  9.40542621E+00  3.42124533E-01  7.41793021E+00
  24   24   5      O    8   --   9.69874437E+01  9.47405281E+00 -9.99077176E-01  7.47542499E+00
  25   25   10     O    8   --   9.00503978E+01  9.45132862E+00  7.07800864E-01  7.41733584E+00
  26   26   9      O    8   --   8.36770872E+01  9.44510999E+00 -2.72551770E-01  7.42517248E+00
  27   27   12     O    8   --   9.91238283E+01  9.51221895E+00 -1.53964309E+00  7.44901051E+00
  28   28   11     O    8   --   1.01773642E+02  9.50228402E+00 -2.11866686E+00  7.53737899E+00
  29   29   16     O    8   --   8.99814066E+01  9.38756256E+00  2.43949367E-01  7.45247959E+00
  30   30   15     O    8   --   7.57656299E+01  9.37660062E+00 -1.18097548E-02  7.42230942E+00
  31   31   14     O    8   --   8.65574012E+01  9.48910203E+00  9.73565140E-01  7.46429131E+00
  32   32   13     O    8   --   8.75745492E+01  9.39593456E+00  1.31937097E-01  7.44009396E+00
  33   33   17     P    15  --   2.05513001E+01  1.26538918E+01 -8.03000901E-01  1.30537872E+00
  34   34   18     P    15  --   2.02798113E+01  1.18944353E+01  5.80228717E-02  1.29804104E+00
  35   35   19     P    15  --   2.04425031E+01  1.19514827E+01  6.41412534E-02  1.30341184E+00
  36   36   20     P    15  --   1.99960608E+01  1.15057152E+01 -3.95485829E-01  1.29456828E+00
  37   37   18     P    15  --   2.02798152E+01  1.18944357E+01  5.80230547E-02  1.29804139E+00
  38   38   17     P    15  --   2.05513036E+01  1.26538921E+01 -8.03001563E-01  1.30537904E+00
  39   39   20     P    15  --   1.99960713E+01  1.15057160E+01 -3.95484812E-01  1.29456894E+00
  40   40   19     P    15  --   2.04425078E+01  1.19514828E+01  6.41421944E-02  1.30341207E+00
  41   41   21     Ca   20  --   8.08917123E+01  1.90622987E+01  2.29040164E+00  8.32648622E+00
  42   42   21     Ca   20  --   8.08917150E+01  1.90622993E+01  2.29040423E+00  8.32648634E+00
  43   43   22     Cu   29  --   6.47988903E+01  2.74786319E+01 -2.26547736E-01  1.76377961E+01
  44   44   23     Cu   29  --   6.50666886E+01  2.61072935E+01 -2.12364238E-01  1.76320570E+01
  45   45   24     Cu   29  --   7.12951445E+01  2.73949692E+01  1.05390395E+00  1.76732799E+01
  46   46   25     Cu   29  --   6.76799720E+01  2.63565664E+01 -1.07478768E-01  1.76949919E+01
  47   47   26     Cu   29  --   6.87708648E+01  2.61510895E+01  8.61891391E-02  1.76540785E+01
  48   48   24     Cu   29  --   7.12950190E+01  2.73949500E+01  1.05388767E+00  1.76732789E+01
  49   49   26     Cu   29  --   6.87707645E+01  2.61510724E+01  8.61884007E-02  1.76540772E+01
  50   50   25     Cu   29  --   6.76799773E+01  2.63565661E+01 -1.07480131E-01  1.76949917E+01
  51   51   23     Cu   29  --   6.50667045E+01  2.61072933E+01 -2.12363979E-01  1.76320571E+01
  52   52   22     Cu   29  --   6.47988661E+01  2.74786295E+01 -2.26548584E-01  1.76377960E+01
------------------------------------------------------------------------------------------------
  Sum                            3.89636877E+03  7.04482685E+02  4.80973594E-12  4.42000003E+02
```

The error bar is the root of the sum of the squares of the two changes in each element's mean. It covers the settings and the choice between these two functionals, and not the choice of how to divide space.

| Element | First run (e) | Lighter settings (e) | HSE06 (e) | ± |
| --- | --- | --- | --- | --- |
| Ca | +1.660 | +1.659 | +1.674 | 0.014 |
| Cu | +1.329 | +1.327 | +1.342 | 0.014 |
| P | +3.733 | +3.711 | +3.700 | 0.024 |
| O | -1.452 | -1.446 | -1.449 | 0.006 |

Hirshfeld's rule divides space otherwise. It shares the density at each point among the atoms in proportion to their free, neutral densities, and usually gives smaller charges. Here it was applied to the smooth valence density of the first run.

```
* Integrated atomic properties
# Integrable properties 1 to 4
# Id   cp   ncp   Name  Z   mult     Volume            Pop             Lap          electrons
  1    1    1      O    8   --   5.38686383E+01  8.27056574E+00 -2.32624518E+00  6.29654938E+00
  2    2    2      O    8   --   5.42590851E+01  8.29323145E+00 -2.52226708E+00  6.28449730E+00
  3    3    3      O    8   --   6.67749316E+01  8.29666311E+00 -2.20038539E+00  6.30943984E+00
  4    4    4      O    8   --   6.30720129E+01  8.30594378E+00 -2.24308504E+00  6.30441672E+00
  5    5    5      O    8   --   5.74987631E+01  8.27725501E+00 -2.53764081E+00  6.28711613E+00
  6    6    6      O    8   --   4.91255351E+01  8.30521374E+00 -2.33892988E+00  6.29392922E+00
  7    7    7      O    8   --   5.48952892E+01  8.30939305E+00 -2.50923133E+00  6.28556758E+00
  8    8    8      O    8   --   5.63718889E+01  8.28482111E+00 -2.33410245E+00  6.30174340E+00
  9    9    9      O    8   --   5.24875950E+01  8.27204828E+00 -2.38080264E+00  6.27896588E+00
  10   10   10     O    8   --   5.57935988E+01  8.27973186E+00 -2.31168327E+00  6.29464511E+00
  11   11   11     O    8   --   5.87115715E+01  8.32036779E+00 -2.68775688E+00  6.29356180E+00
  12   12   12     O    8   --   6.28542898E+01  8.32593153E+00 -2.22168867E+00  6.31244237E+00
  13   13   13     O    8   --   5.56097528E+01  8.35465359E+00 -2.36287162E+00  6.30666137E+00
  14   14   14     O    8   --   5.31526423E+01  8.28553674E+00 -2.51108923E+00  6.29372851E+00
  15   15   15     O    8   --   4.92535704E+01  8.28507379E+00 -2.35492388E+00  6.28351971E+00
  16   16   16     O    8   --   5.57546070E+01  8.26785155E+00 -2.46702247E+00  6.28320541E+00
  17   17   2      O    8   --   5.42590851E+01  8.29321992E+00 -2.52226591E+00  6.28449678E+00
  18   18   1      O    8   --   5.38686383E+01  8.27057086E+00 -2.32624622E+00  6.29655588E+00
  19   19   4      O    8   --   6.30720129E+01  8.30592939E+00 -2.24308631E+00  6.30442677E+00
  20   20   3      O    8   --   6.67749316E+01  8.29665256E+00 -2.20039312E+00  6.30945292E+00
  21   21   8      O    8   --   5.63718889E+01  8.28481659E+00 -2.33410116E+00  6.30174242E+00
  22   22   7      O    8   --   5.48952892E+01  8.30938415E+00 -2.50922784E+00  6.28556539E+00
  23   23   6      O    8   --   4.91255351E+01  8.30521560E+00 -2.33893411E+00  6.29393164E+00
  24   24   5      O    8   --   5.74987631E+01  8.27724850E+00 -2.53764029E+00  6.28712054E+00
  25   25   10     O    8   --   5.57935988E+01  8.27972518E+00 -2.31169033E+00  6.29465128E+00
  26   26   9      O    8   --   5.24875950E+01  8.27203227E+00 -2.38081084E+00  6.27897036E+00
  27   27   12     O    8   --   6.28542898E+01  8.32592701E+00 -2.22169020E+00  6.31243719E+00
  28   28   11     O    8   --   5.87115715E+01  8.32036680E+00 -2.68775796E+00  6.29356371E+00
  29   29   16     O    8   --   5.57546070E+01  8.26783776E+00 -2.46702608E+00  6.28321266E+00
  30   30   15     O    8   --   4.92535704E+01  8.28506615E+00 -2.35493279E+00  6.28352447E+00
  31   31   14     O    8   --   5.31526423E+01  8.28552022E+00 -2.51109142E+00  6.29373136E+00
  32   32   13     O    8   --   5.56097528E+01  8.35464771E+00 -2.36288090E+00  6.30666843E+00
  33   33   17     P    15  --   9.45611772E+01  1.44791411E+01  5.94436723E+00  4.59254178E+00
  34   34   18     P    15  --   9.52910165E+01  1.46947933E+01  6.32324667E+00  4.62670081E+00
  35   35   19     P    15  --   9.76254603E+01  1.43582518E+01  6.24468240E+00  4.62056189E+00
  36   36   20     P    15  --   9.26617604E+01  1.49050592E+01  6.23806999E+00  4.61271962E+00
  37   37   18     P    15  --   9.52910165E+01  1.46947906E+01  6.32324770E+00  4.62670054E+00
  38   38   17     P    15  --   9.45611772E+01  1.44791402E+01  5.94436189E+00  4.59254557E+00
  39   39   20     P    15  --   9.26617604E+01  1.49050484E+01  6.23804983E+00  4.61273480E+00
  40   40   19     P    15  --   9.76254603E+01  1.43582343E+01  6.24467225E+00  4.62057331E+00
  41   41   21     Ca   20  --   1.65091282E+02  2.35558943E+01  4.60937556E+00  9.67984347E+00
  42   42   21     Ca   20  --   1.65091282E+02  2.35558792E+01  4.60936425E+00  9.67985533E+00
  43   43   22     Cu   29  --   9.99971292E+01  2.78645790E+01  1.96529182E+00  1.84469625E+01
  44   44   23     Cu   29  --   1.00212460E+02  2.82513652E+01  1.97338228E+00  1.84406843E+01
  45   45   24     Cu   29  --   1.03370729E+02  2.73132297E+01  1.80977553E+00  1.84449310E+01
  46   46   25     Cu   29  --   9.63987427E+01  2.75788660E+01  1.50285616E+00  1.84216285E+01
  47   47   26     Cu   29  --   1.03490858E+02  2.74687774E+01  1.69870663E+00  1.84033703E+01
  48   48   24     Cu   29  --   1.03370729E+02  2.73131870E+01  1.80978816E+00  1.84449513E+01
  49   49   26     Cu   29  --   1.03490858E+02  2.74687669E+01  1.69873424E+00  1.84033737E+01
  50   50   25     Cu   29  --   9.63987427E+01  2.75788687E+01  1.50285368E+00  1.84216445E+01
  51   51   23     Cu   29  --   1.00212460E+02  2.82513499E+01  1.97338108E+00  1.84406830E+01
  52   52   22     Cu   29  --   9.99971292E+01  2.78645559E+01  1.96529395E+00  1.84469593E+01
------------------------------------------------------------------------------------------------
  Sum                            3.89636877E+03  7.06408221E+02  4.24567048E-10  4.42000007E+02
```

critic2 took 17.0 s, reading the grids included, with 16 threads (Intel(R) Xeon(R) Processor @ 2.80GHz).

| Element | Valence | Mean N | Hirshfeld charge (e) | Bader charge (e) |
| --- | --- | --- | --- | --- |
| Ca | 10 | 9.680 | +0.320 | +1.660 |
| Cu | 19 | 18.432 | +0.568 | +1.329 |
| P | 5 | 4.613 | +0.387 | +3.733 |
| O | 6 | 6.294 | -0.294 | -1.452 |

The nominal charges are oxidation states that were assumed with the composition, and not calculated, so they need not be this structure's. Against them the mean Bader charges are Ca +1.66 for +2 (83%), Cu +1.33 for +2 (66%), P +3.73 for +5 (75%) and O -1.45 for -2 (73%).

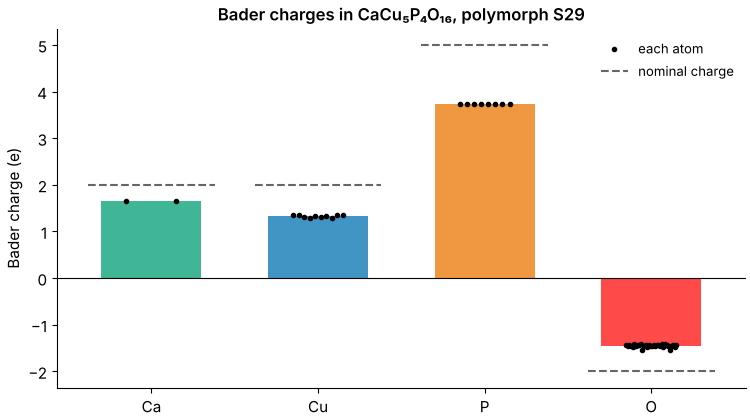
The Bader charge of each atom (dots) and each element's mean (bars), with the assumed nominal charges (dashed).

Neighbours are pairs with no third atom in the sphere that they span, and within 1.2 times either atom's nearest distance, with each distance scaled by the two covalent radii. A contact with under a fifth of the density of the densest one between the same elements is left out, as is one whose line dips twice. Along each pair's straight line the density of all electrons was interpolated, and its least value found. That lies close to the bond critical point of an unbent bond. It is low where closed shells touch, and higher where electrons are shared. Its place divides the distance into two radii.

| Pair | Distance (Å) | In the cell | Least density (e/Å³) | First radius (Å) | Second radius (Å) |
| --- | --- | --- | --- | --- | --- |
| P2–O12 | 1.510 | 2 | 1.614 | 0.62 | 0.89 |
| P4–O4 | 1.513 | 2 | 1.609 | 0.62 | 0.89 |
| P3–O3 | 1.516 | 2 | 1.598 | 0.62 | 0.89 |
| P1–O11 | 1.526 | 2 | 1.551 | 0.61 | 0.92 |
| P1–O5 | 1.536 | 2 | 1.515 | 0.61 | 0.92 |
| P4–O16 | 1.538 | 2 | 1.520 | 0.62 | 0.92 |
| P2–O8 | 1.540 | 2 | 1.509 | 0.62 | 0.92 |
| P3–O13 | 1.551 | 2 | 1.470 | 0.62 | 0.93 |
| P3–O14 | 1.553 | 2 | 1.453 | 0.62 | 0.93 |
| P4–O15 | 1.554 | 2 | 1.442 | 0.62 | 0.93 |
| P1–O7 | 1.556 | 2 | 1.449 | 0.62 | 0.93 |
| P1–O2 | 1.560 | 2 | 1.433 | 0.62 | 0.94 |
| P2–O1 | 1.560 | 2 | 1.428 | 0.62 | 0.94 |
| P4–O9 | 1.560 | 2 | 1.429 | 0.62 | 0.94 |
| P3–O10 | 1.562 | 2 | 1.418 | 0.62 | 0.94 |
| P2–O6 | 1.566 | 2 | 1.407 | 0.63 | 0.94 |
| Cu5–O7 | 1.895 | 2 | 0.667 | 0.91 | 0.99 |
| Cu4–O2 | 1.902 | 2 | 0.670 | 0.93 | 0.97 |
| Cu4–O14 | 1.902 | 2 | 0.677 | 0.93 | 0.97 |
| Cu1–O10 | 1.916 | 2 | 0.625 | 0.92 | 1.00 |
| Cu3–O6 | 1.922 | 2 | 0.635 | 0.92 | 1.00 |
| Cu3–O15 | 1.928 | 2 | 0.620 | 0.93 | 1.00 |
| Cu2–O1 | 1.929 | 2 | 0.600 | 0.93 | 1.00 |
| Cu1–O6 | 1.932 | 2 | 0.596 | 0.93 | 1.00 |
| Cu5–O9 | 1.939 | 2 | 0.592 | 0.93 | 1.01 |
| Cu2–O15 | 1.940 | 2 | 0.581 | 0.93 | 1.01 |
| Cu4–O16 | 1.951 | 2 | 0.602 | 0.94 | 1.01 |
| Cu1–O4 | 1.957 | 2 | 0.589 | 0.96 | 1.00 |
| Cu3–O8 | 1.963 | 2 | 0.571 | 0.94 | 1.02 |
| Cu2–O12 | 1.965 | 2 | 0.579 | 0.96 | 1.00 |
| Cu3–O13 | 1.968 | 2 | 0.567 | 0.94 | 1.02 |
| Cu4–O9 | 1.969 | 2 | 0.564 | 0.95 | 1.02 |
| Cu5–O3 | 1.980 | 2 | 0.567 | 0.97 | 1.01 |
| Cu5–O5 | 2.007 | 2 | 0.526 | 0.98 | 1.02 |
| Cu2–O10 | 2.013 | 2 | 0.515 | 0.97 | 1.05 |
| Cu1–O1 | 2.018 | 2 | 0.508 | 0.99 | 1.03 |
| Cu2–O13 | 2.267 | 2 | 0.290 | 1.11 | 1.16 |
| Cu1–O8 | 2.291 | 2 | 0.275 | 1.12 | 1.17 |
| Ca–O11 | 2.336 | 2 | 0.270 | 1.17 | 1.17 |
| Ca–O16 | 2.338 | 2 | 0.261 | 1.17 | 1.17 |
| Ca–O7 | 2.345 | 2 | 0.266 | 1.17 | 1.17 |
| Ca–O14 | 2.367 | 2 | 0.239 | 1.18 | 1.18 |
| Ca–O5 | 2.470 | 2 | 0.189 | 1.24 | 1.24 |
| Ca–O2 | 2.475 | 2 | 0.195 | 1.24 | 1.24 |
| Ca–O11 | 2.564 | 2 | 0.146 | 1.28 | 1.28 |

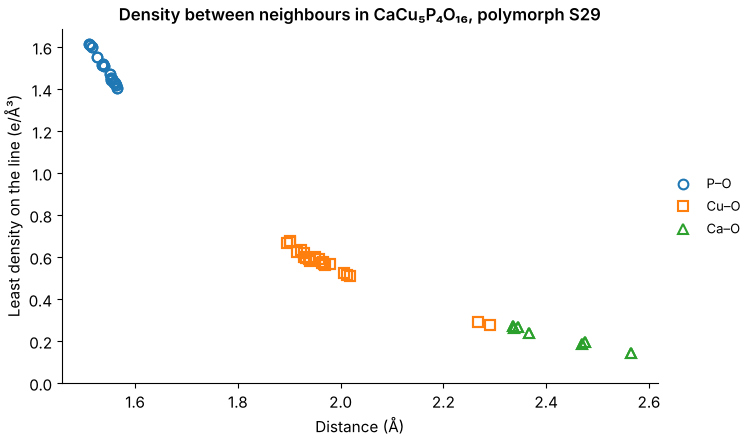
The least electron density on the straight line between each pair of neighbours, against their distance.

This is the density in e/Å³ along the densest contact of each pair of elements, against the share of the way from the first atom to the second.

| Share | P–O, 1.51 Å | Cu–O, 1.90 Å | Ca–O, 2.34 Å |
| --- | --- | --- | --- |
| 0.15 | 45.1 | 37.9 | 7.33 |
| 0.20 | 18 | 19.9 | 5.1 |
| 0.25 | 6.96 | 8.9 | 3.35 |
| 0.30 | 3.06 | 3.91 | 1.89 |
| 0.35 | 1.86 | 1.84 | 0.995 |
| 0.40 | 1.61 | 1.02 | 0.532 |
| 0.45 | 1.69 | 0.726 | 0.325 |
| 0.50 | 1.91 | 0.683 | 0.27 |
| 0.55 | 2.24 | 0.803 | 0.316 |
| 0.60 | 2.69 | 1.08 | 0.456 |
| 0.65 | 3.28 | 1.56 | 0.729 |
| 0.70 | 4.07 | 2.29 | 1.23 |
| 0.75 | 5.03 | 3.4 | 2.11 |
| 0.80 | 6.18 | 4.91 | 3.55 |
| 0.85 | 8.96 | 6.81 | 5.64 |

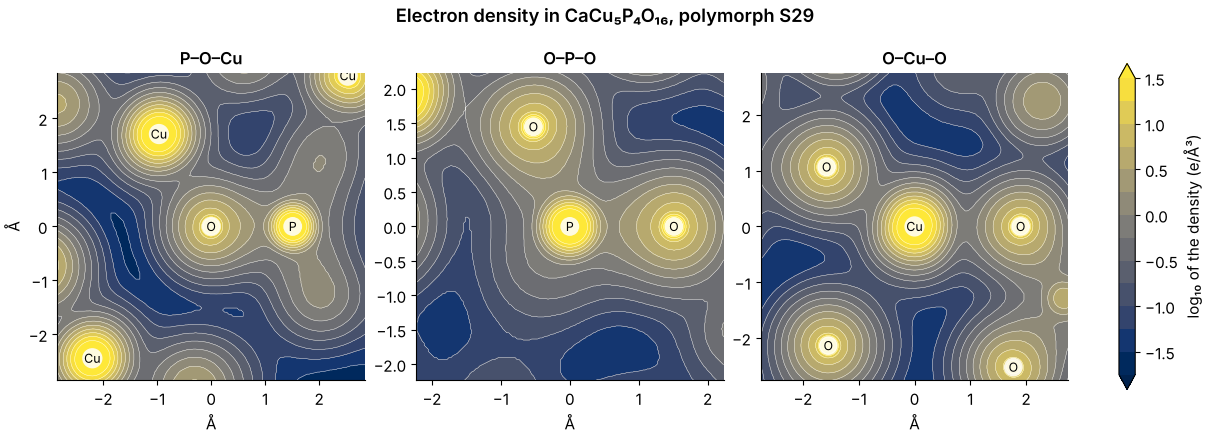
The density of all electrons in planes through P–O–Cu, O–P–O and O–Cu–O, with contours a quarter of a decade apart. Atoms within 0.35 Å of a plane are labelled.

The electron localisation function, ELF, is near 1 where electrons pair, 0.5 in a uniform gas, and near 0 between closed shells. It was found from the smooth valence orbitals, as the mean of the two spins', on a grid of 32×48×96 points, so it is only qualitative near a nucleus, and means nothing inside the cores. These are its values along the same lines.

| Share | P–O | Cu–O | Ca–O |
| --- | --- | --- | --- |
| 0.25 | 0.32 | 0.46 | 0.86 |
| 0.30 | 0.53 | 0.32 | 0.84 |
| 0.35 | 0.69 | 0.19 | 0.70 |
| 0.40 | 0.78 | 0.11 | 0.36 |
| 0.45 | 0.82 | 0.10 | 0.11 |
| 0.50 | 0.84 | 0.19 | 0.07 |
| 0.55 | 0.85 | 0.45 | 0.21 |
| 0.60 | 0.84 | 0.71 | 0.53 |
| 0.65 | 0.81 | 0.83 | 0.78 |
| 0.70 | 0.76 | 0.84 | 0.85 |
| 0.75 | 0.66 | 0.82 | 0.87 |

| Pair | Mean ELF where the density is least |
| --- | --- |
| P–O | 0.80 |
| Cu–O | 0.13 |
| Ca–O | 0.06 |

Its maxima above 0.6 that lie over 0.45 Å from every nucleus mark bonding pairs, lone pairs, or the closed outer shell of an anion or a cation. One this close to a heavy atom can lie inside its core. In a void with almost no density the function is unreliable. Those over 0.5 Å beyond the nearest atom's covalent radius aren't listed. This is the highest beside each site.

| Nearest site | ELF | Fractional position | Distance (Å) | Next nearest | Its distance (Å) |
| --- | --- | --- | --- | --- | --- |
| O3 | 0.88 | 0.125 0.354 0.719 | 0.59 | P3 | 1.93 |
| O12 | 0.88 | 0.656 0.875 0.469 | 0.59 | P2 | 1.82 |
| O4 | 0.88 | 0.844 0.583 0.771 | 0.63 | P4 | 1.90 |
| O16 | 0.88 | 0.219 0.000 0.156 | 0.61 | Ca | 1.74 |
| O10 | 0.88 | 0.656 0.229 0.708 | 0.58 | P3 | 1.83 |
| O7 | 0.88 | 0.031 0.271 0.917 | 0.60 | Ca | 1.84 |
| O5 | 0.88 | 0.688 0.438 0.906 | 0.58 | P1 | 1.89 |
| O2 | 0.88 | 0.156 0.750 0.958 | 0.62 | P1 | 1.91 |
| O14 | 0.88 | 0.500 0.917 0.188 | 0.66 | P3 | 1.92 |
| Ca | 0.87 | 0.719 0.208 0.896 | 0.60 | O7 | 2.16 |
| O1 | 0.87 | 0.188 0.771 0.469 | 0.62 | P2 | 1.91 |
| O13 | 0.87 | 0.938 0.000 0.365 | 0.60 | Cu2 | 1.72 |
| O11 | 0.87 | 0.625 0.875 0.948 | 0.62 | P1 | 1.89 |
| O8 | 0.87 | 0.438 0.479 0.594 | 0.58 | Cu1 | 1.72 |
| O6 | 0.87 | 0.844 0.667 0.594 | 0.60 | P2 | 1.80 |
| O9 | 0.87 | 0.656 0.333 0.229 | 0.62 | P4 | 1.74 |
| O15 | 0.87 | 0.375 0.208 0.354 | 0.61 | P4 | 1.80 |

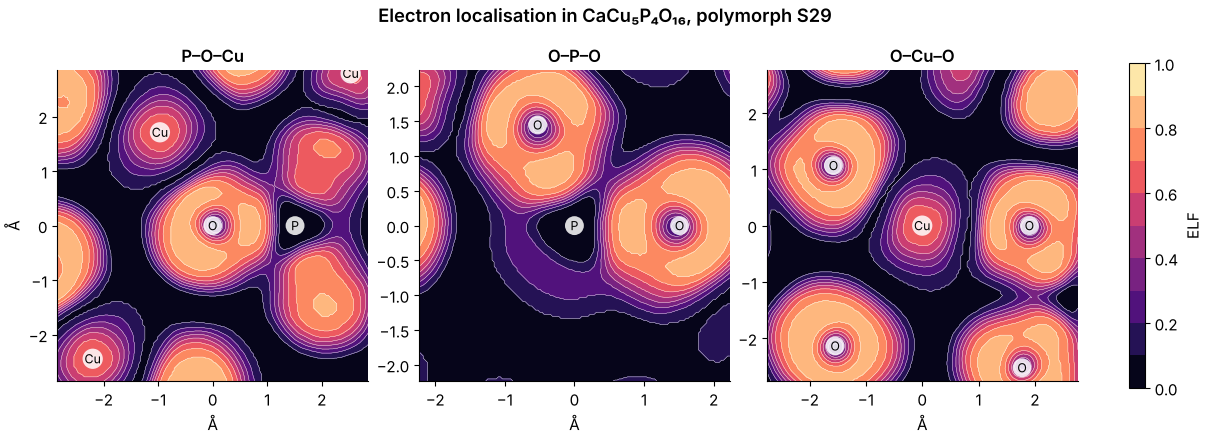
The electron localisation function of the valence electrons in planes through P–O–Cu, O–P–O and O–Cu–O. Atoms within 0.35 Å of a plane are labelled, and values inside their cores mean nothing. Any specks or ragged edges where the density is low are numerical noise.

VASP averages an electron's electrostatic energy in the smooth density over a small sphere round each nucleus. Between atoms of one element, a lower energy tends to bind the core electrons more tightly. It isn't a core level, which also feels exchange and correlation, and the true shape of the atom's own shells inside its sphere. So calculated core levels can split by more or less. These are VASP's values in eV, with the atoms in order of atomic number.

```
 average (electrostatic) potential at core
       1-119.5024       2-119.2719       3-118.5337       4-118.9631       5-118.9536
       6-119.6423       7-119.0563       8-119.2283       9-119.8226      10-119.2953
      11-118.6525      12-118.7349      13-119.1281      14-119.1487      15-119.7967
      16-119.2909      17-119.2715      18-119.5023      19-118.9624      20-118.5330
      21-119.2281      22-119.0561      23-119.6421      24-118.9533      25-119.2948
      26-119.8219      27-118.7350      28-118.6524      29-119.2902      30-119.7961
      31-119.1481      32-119.1275      33-134.3338      34-134.5423      35-134.3310
      36-134.7200      37-134.5423      38-134.3337      39-134.7193      40-134.3303
      41 -97.3659      42 -97.3656      43 -97.8834      44 -97.9050      45 -98.1610
      46 -98.0727      47 -97.9241      48 -98.1602      49 -97.9238      50 -98.0722
      51 -97.9045      52 -97.8829
```

| Site | Energy at the core (eV) | Below the element's mean (eV) | Madelung potential of the Bader charges (V) | Of the nominal charges (V) |
| --- | --- | --- | --- | --- |
| Ca | -97.366 | 0.00 | -17.27 | -22.05 |
| Cu1 | -97.883 | -0.11 | -17.89 | -25.67 |
| Cu2 | -97.905 | -0.08 | -18.10 | -25.91 |
| Cu3 | -98.161 | +0.17 | -16.48 | -24.00 |
| Cu4 | -98.072 | +0.08 | -16.37 | -24.13 |
| Cu5 | -97.924 | -0.07 | -17.51 | -25.33 |
| P1 | -134.334 | -0.15 | -43.44 | -58.58 |
| P2 | -134.542 | +0.06 | -43.34 | -58.62 |
| P3 | -134.331 | -0.15 | -43.57 | -59.08 |
| P4 | -134.720 | +0.24 | -43.10 | -58.18 |
| O1 | -119.502 | +0.31 | +20.94 | +29.19 |
| O2 | -119.272 | +0.08 | +21.45 | +29.26 |
| O3 | -118.533 | -0.66 | +19.92 | +27.34 |
| O4 | -118.963 | -0.23 | +20.96 | +28.91 |
| O5 | -118.953 | -0.24 | +22.19 | +29.75 |
| O6 | -119.642 | +0.45 | +21.85 | +30.67 |
| O7 | -119.056 | -0.13 | +21.46 | +28.81 |
| O8 | -119.228 | +0.04 | +21.63 | +29.97 |
| O9 | -119.822 | +0.63 | +21.43 | +30.11 |
| O10 | -119.295 | +0.11 | +20.44 | +28.46 |
| O11 | -118.652 | -0.54 | +22.00 | +28.46 |
| O12 | -118.735 | -0.45 | +20.54 | +28.22 |
| O13 | -119.128 | -0.06 | +21.46 | +29.78 |
| O14 | -119.148 | -0.04 | +21.95 | +29.60 |
| O15 | -119.796 | +0.61 | +22.01 | +30.76 |
| O16 | -119.291 | +0.10 | +22.17 | +29.96 |

The Madelung potentials are Ewald sums over point charges at the other nuclei. A higher one binds electrons more tightly, but it leaves out the atom's own charge and the shapes of its neighbours, so it need not follow small shifts. Their energy, E = ½ Σ qV, is -24.77 eV per atom with the Bader charges and -46.25 with the nominal ones.

## Thermal expansion and heat capacity of polymorph S29

The phonons here are calculated in the learned interatomic potential that was used for the structure search.

A harmonic crystal doesn't expand. A real one does because its frequencies change with strain, so that straining it can lower the phonons' free energy at the cost of some elastic energy. Two routes are taken. The first expands to first order about the static structure, which gives every direction. The second finds the least of the free energy over several volumes, which also gives the bulk modulus against temperature, but it keeps the static shape of the cell at each volume. Neither includes the change of frequency that the phonons' own amplitudes bring.

### Polymorph S29

The structure (P-1, 52 atoms) was taken from DFT and relaxed again in the learned potential, since phonons need a structure at rest in the forces that are used. Its volume went from 11.104 to 11.174 Å³ per atom, a change of 0.6%, and the furthest that an atom moved within the cell was 0.047 Å. The conventional cell is then a = 5.345, b = 7.254 and c = 15.609 Å, with α = 100.4°, β = 90.6° and γ = 102.2°.

The force constants come from moving each of the 52 atoms of the primitive cell by ±0.02 Å along three axes, in a supercell of 3380 atoms whose shortest repeat is 34.2 Å. On a mesh of 10×8×4 wave vectors, which avoids Γ, the frequencies reach 35.66 THz and average 14.26 THz. The lowest is 0.40 THz, so none is imaginary.

The mesh's modes are spread as follows, per atom of the crystal. Each mode is divided among the elements by their shares of its kinetic energy.

| Frequency (THz) | All | O | P | Ca | Cu |
| --- | --- | --- | --- | --- | --- |
| 0.00 to 1.19 | 0.0060 | 0.0020 | 0.0009 | 0.0003 | 0.0028 |
| 1.19 to 2.38 | 0.0974 | 0.0188 | 0.0079 | 0.0041 | 0.0666 |
| 2.38 to 3.57 | 0.1708 | 0.0395 | 0.0143 | 0.0081 | 0.1089 |
| 3.57 to 4.75 | 0.2048 | 0.0721 | 0.0217 | 0.0193 | 0.0917 |
| 4.75 to 5.94 | 0.2418 | 0.1165 | 0.0250 | 0.0233 | 0.0770 |
| 5.94 to 7.13 | 0.2157 | 0.1214 | 0.0198 | 0.0163 | 0.0583 |
| 7.13 to 8.32 | 0.2416 | 0.1508 | 0.0240 | 0.0140 | 0.0528 |
| 8.32 to 9.51 | 0.1405 | 0.0689 | 0.0142 | 0.0227 | 0.0347 |
| 9.51 to 10.70 | 0.0666 | 0.0394 | 0.0082 | 0.0030 | 0.0160 |
| 10.70 to 11.89 | 0.1320 | 0.0873 | 0.0172 | 0.0013 | 0.0261 |
| 11.89 to 13.08 | 0.1514 | 0.1241 | 0.0141 | 0.0008 | 0.0125 |
| 13.08 to 14.26 | 0.1066 | 0.0842 | 0.0110 | 0.0006 | 0.0108 |
| 14.26 to 15.45 | 0.0517 | 0.0466 | 0.0034 | 0.0005 | 0.0011 |
| 15.45 to 16.64 | 0.0758 | 0.0614 | 0.0113 | 0.0001 | 0.0031 |
| 16.64 to 17.83 | 0.1931 | 0.1499 | 0.0380 | 0.0005 | 0.0047 |
| 17.83 to 19.02 | 0.1053 | 0.0874 | 0.0155 | 0.0002 | 0.0022 |
| 19.02 to 20.21 | 0.1424 | 0.1155 | 0.0217 | 0.0001 | 0.0051 |
| 20.21 to 21.40 | 0.0410 | 0.0338 | 0.0057 | 0.0001 | 0.0014 |
| 27.34 to 28.53 | 0.0367 | 0.0264 | 0.0102 | 0.0000 | 0.0001 |
| 28.53 to 29.72 | 0.2144 | 0.1806 | 0.0330 | 0.0001 | 0.0007 |
| 29.72 to 30.91 | 0.0994 | 0.0644 | 0.0348 | 0.0000 | 0.0001 |
| 30.91 to 32.09 | 0.0974 | 0.0576 | 0.0396 | 0.0000 | 0.0001 |
| 32.09 to 33.28 | 0.0437 | 0.0252 | 0.0185 | 0.0000 | 0.0000 |
| 33.28 to 34.47 | 0.0919 | 0.0536 | 0.0383 | 0.0000 | 0.0001 |
| 34.47 to 35.66 | 0.0319 | 0.0185 | 0.0133 | 0.0000 | 0.0000 |

#### Heat capacity and entropy

With x = hν/kT, a mode adds k·x²eˣ/(eˣ − 1)² to the heat capacity, k[x/(eˣ − 1) − ln(1 − e⁻ˣ)] to the entropy, and hν/2 + kT ln(1 − e⁻ˣ) to the free energy. These are averaged over the mesh, and given per atom. The mean square frequency is 300.14 THz², which corresponds to a Debye temperature of (h/k)·√(5⟨ν²⟩/3) = 1073 K.

| T (K) | Free energy (meV) | Energy (meV) | Entropy (k) | Cv (k) | Cv (J/(g K)) |
| --- | --- | --- | --- | --- | --- |
| 0 | 88.45 | 88.45 | 0.0000 | 0.0000 | 0.0000 |
| 30 | 88.43 | 88.52 | 0.0354 | 0.1025 | 0.0300 |
| 40 | 88.39 | 88.65 | 0.0770 | 0.1940 | 0.0569 |
| 50 | 88.30 | 88.86 | 0.1313 | 0.2978 | 0.0873 |
| 75 | 87.84 | 89.80 | 0.3033 | 0.5678 | 0.1664 |
| 100 | 86.97 | 91.29 | 0.5014 | 0.8165 | 0.2393 |
| 125 | 85.67 | 93.29 | 0.7077 | 1.0350 | 0.3033 |
| 150 | 83.92 | 95.73 | 0.9136 | 1.2261 | 0.3593 |
| 200 | 79.12 | 101.73 | 1.3116 | 1.5428 | 0.4521 |
| 250 | 72.66 | 108.93 | 1.6838 | 1.7935 | 0.5256 |
| 300 | 64.65 | 117.11 | 2.0293 | 1.9948 | 0.5846 |
| 350 | 55.21 | 126.07 | 2.3494 | 2.1574 | 0.6322 |
| 400 | 44.44 | 135.66 | 2.6464 | 2.2888 | 0.6707 |
| 450 | 32.43 | 145.75 | 2.9223 | 2.3951 | 0.7019 |
| 500 | 19.28 | 156.27 | 3.1793 | 2.4816 | 0.7272 |
| 600 | −10.16 | 178.24 | 3.6439 | 2.6103 | 0.7649 |
| 700 | −43.36 | 201.14 | 4.0533 | 2.6987 | 0.7908 |
| 800 | −79.89 | 224.68 | 4.4180 | 2.7612 | 0.8091 |
| 900 | −119.40 | 248.68 | 4.7460 | 2.8066 | 0.8225 |
| 1000 | −161.60 | 273.02 | 5.0435 | 2.8405 | 0.8324 |

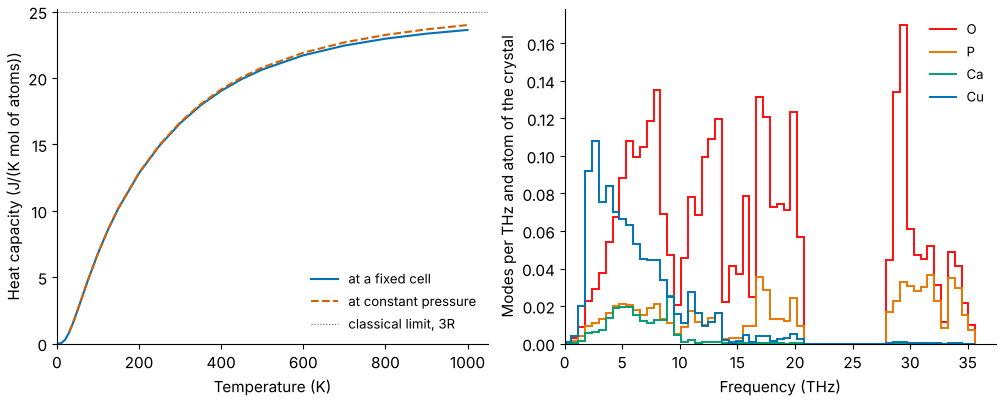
The lattice's heat capacity in S29 (left), and the density of the phonons from which it comes, divided among the elements by their shares of each mode's kinetic energy (right).

#### Stiffness

The cell was strained by ±0.6% in each of the six Voigt directions, with shears as engineering strains, and its atoms were relaxed each time. x, y and z are the Cartesian axes in which the conventional cell's unit vectors are a = (1.000, −0.002, 0.001), b = (−0.210, 0.978, 0.000), c = (−0.011, −0.188, 0.982). Stresses are in GPa, and positive in tension.

| Strain | xx | yy | zz | yz | xz | xy | Energy (meV/atom) | Largest shift (Å) |
| --- | --- | --- | --- | --- | --- | --- | --- | --- |
| +xx | 0.782 | 0.319 | 0.348 | −0.080 | −0.011 | 0.146 | 0.168 | 0.023 |
| −xx | −0.832 | −0.345 | −0.369 | 0.076 | 0.003 | −0.147 | 0.175 | 0.023 |
| +yy | 0.320 | 1.040 | 0.504 | −0.074 | −0.074 | 0.156 | 0.222 | 0.016 |
| −yy | −0.344 | −1.079 | −0.531 | 0.083 | 0.074 | −0.161 | 0.227 | 0.016 |
| +zz | 0.350 | 0.503 | 0.864 | −0.167 | −0.110 | 0.142 | 0.184 | 0.024 |
| −zz | −0.367 | −0.532 | −0.881 | 0.176 | 0.113 | −0.144 | 0.187 | 0.024 |
| +yz | −0.079 | −0.083 | −0.172 | 0.370 | 0.132 | −0.090 | 0.080 | 0.024 |
| −yz | 0.077 | 0.074 | 0.171 | −0.366 | −0.128 | 0.092 | 0.080 | 0.025 |
| +xz | −0.007 | −0.076 | −0.114 | 0.130 | 0.358 | −0.028 | 0.078 | 0.010 |
| −xz | 0.007 | 0.073 | 0.109 | −0.130 | −0.358 | 0.028 | 0.078 | 0.010 |
| +xy | 0.145 | 0.156 | 0.141 | −0.091 | −0.027 | 0.313 | 0.068 | 0.011 |
| −xy | −0.148 | −0.162 | −0.146 | 0.091 | 0.029 | −0.309 | 0.068 | 0.011 |

Each column of the stiffness is the difference between two such stresses over 0.012. So C₁₁ = (0.782 − (−0.832))/0.012 = 134.5 GPa. Making the matrix symmetric and giving it the relaxed structure's symmetry changes no entry by more than 0.1 GPa.

| C (GPa) | xx | yy | zz | yz | xz | xy |
| --- | --- | --- | --- | --- | --- | --- |
| xx | 134.5 | 55.3 | 59.8 | −13.0 | −1.2 | 24.4 |
| yy | 55.3 | 176.5 | 86.3 | −13.0 | −12.4 | 26.5 |
| zz | 59.8 | 86.3 | 145.4 | −28.6 | −18.5 | 23.8 |
| yz | −13.0 | −13.0 | −28.6 | 61.3 | 21.7 | −15.2 |
| xz | −1.2 | −12.4 | −18.5 | 21.7 | 59.7 | −4.6 |
| xy | 24.4 | 26.5 | 23.8 | −15.2 | −4.6 | 51.9 |

Its least eigenvalue is 33.5 GPa, so it resists every strain. Its inverse is the compliance S, and one over the sum of S's upper left nine entries is the static bulk modulus under even pressure, 78.8 GPa.

#### Grüneisen parameters

The force constants were calculated again in each of the twelve strained cells. A mode with eigenvector e and angular frequency ω then has γᵢ = −⟨e|∂D/∂εᵢ|e⟩/(2ω²) = −∂ln ω/∂εᵢ, where D is the dynamical matrix, and its volume parameter is the mean of γ along x, y and z. The optical modes at Γ are these. Modes within 0.005 THz share their mean. No separate long-range electric term is added to the phonons, so the splitting of longitudinal from transverse optical modes is missing at Γ and rough near it.

| Mode | THz | Mostly | γ xx | γ yy | γ zz | γ volume |
| --- | --- | --- | --- | --- | --- | --- |
| 4 | 1.75 | Cu 73% | −0.25 | −0.27 | 0.45 | −0.02 |
| 5 | 1.84 | Cu 74% | 0.52 | 0.45 | −0.97 | 0.00 |
| 6 | 1.85 | Cu 62% | −0.21 | −0.60 | 0.52 | −0.10 |
| 7 | 2.32 | Cu 76% | 0.05 | 1.16 | −1.89 | −0.23 |
| 8 | 2.39 | Cu 54% | 0.78 | 0.43 | −0.04 | 0.39 |
| 9 | 2.57 | Cu 87% | 2.86 | 0.55 | 0.93 | 1.45 |
| 10 | 2.71 | Cu 63% | 1.68 | 2.00 | 0.64 | 1.44 |
| 11 | 2.78 | Cu 78% | 0.06 | 0.25 | 0.02 | 0.11 |
| 12 | 3.09 | Cu 60% | 0.71 | 1.19 | 0.85 | 0.92 |
| 13 | 3.22 | Cu 50% | −0.41 | −0.12 | 0.23 | −0.10 |
| 14 | 3.33 | Cu 69% | 0.10 | 0.15 | −0.20 | 0.02 |
| 15 | 3.42 | Cu 63% | 1.06 | −0.05 | 0.69 | 0.57 |
| 16 | 3.62 | Cu 47% | 0.94 | 2.81 | 0.92 | 1.56 |
| 17 | 3.79 | Cu 52% | 0.52 | 0.37 | 0.23 | 0.37 |
| 18 | 4.07 | Cu 70% | 0.71 | 0.73 | 0.14 | 0.53 |
| 19 | 4.08 | Cu 63% | 0.07 | 0.40 | 0.21 | 0.22 |
| 20 | 4.23 | O 47% | −0.24 | 0.43 | 0.10 | 0.10 |
| 21 | 4.25 | O 54% | 0.27 | 1.09 | 0.83 | 0.73 |
| 22 | 4.38 | Ca 37% | 1.06 | 3.58 | −0.07 | 1.52 |
| 23 | 4.51 | Cu 44% | 0.56 | 1.11 | 0.68 | 0.78 |
| 24 | 4.57 | Cu 51% | 0.94 | 0.42 | 0.92 | 0.76 |
| 25 | 4.58 | O 53% | 0.45 | 1.92 | 0.06 | 0.81 |
| 26 | 4.72 | Ca 49% | 0.93 | 4.66 | 1.44 | 2.34 |
| 27 | 4.79 | O 56% | −0.01 | 0.37 | 0.28 | 0.21 |
| 28 | 5.00 | O 37% | 0.36 | 0.74 | 0.65 | 0.58 |
| 29 | 5.09 | O 58% | 0.24 | 0.66 | −0.04 | 0.29 |
| 30 | 5.19 | O 50% | 0.96 | 0.34 | 0.70 | 0.67 |
| 31 | 5.26 | Cu 48% | 0.24 | −0.57 | 0.74 | 0.14 |
| 32 | 5.29 | O 54% | 0.70 | 0.40 | 0.49 | 0.53 |
| 33 | 5.41 | O 51% | 0.50 | 1.05 | 0.32 | 0.62 |
| 34 | 5.45 | O 58% | −0.10 | −0.13 | 0.24 | 0.00 |
| 35 | 5.47 | Cu 53% | 0.15 | 1.17 | 0.76 | 0.69 |
| 36 | 5.67 | O 50% | 0.58 | 1.66 | 1.43 | 1.23 |
| 37 | 5.73 | O 60% | 0.79 | −0.27 | 0.48 | 0.33 |
| 38 | 5.83 | O 45% | 0.63 | 0.29 | 0.67 | 0.53 |
| 39 | 5.92 | O 55% | 0.80 | 0.11 | 0.92 | 0.61 |
| 40 | 6.00 | O 51% | 0.31 | −0.05 | 0.99 | 0.42 |
| 41 | 6.10 | O 49% | 0.24 | 0.94 | 0.53 | 0.57 |
| 42 | 6.22 | O 53% | 0.10 | 0.11 | 0.66 | 0.29 |
| 43 | 6.44 | O 68% | 0.97 | 0.50 | 1.13 | 0.87 |
| 44 | 6.56 | O 67% | 0.61 | 0.34 | 0.90 | 0.62 |
| 45 | 6.65 | O 47% | 1.17 | 0.45 | 0.81 | 0.81 |
| 46 | 6.80 | O 73% | 0.67 | 0.64 | 0.54 | 0.61 |
| 47 | 6.87 | O 65% | 0.35 | 0.84 | 0.63 | 0.61 |
| 48 | 6.95 | O 48% | 0.76 | −0.10 | 0.81 | 0.49 |
| 49 | 7.11 | O 48% | 1.46 | 0.66 | 1.75 | 1.29 |
| 50 | 7.23 | Cu 49% | 0.79 | 0.91 | 0.86 | 0.86 |
| 51 | 7.34 | O 57% | −0.13 | 0.48 | 0.27 | 0.21 |
| 52 | 7.39 | O 68% | 0.81 | 0.41 | 0.85 | 0.69 |
| 53 | 7.53 | O 68% | −0.15 | 0.24 | 0.49 | 0.19 |
| 54 | 7.68 | O 46% | 1.34 | 0.90 | 0.82 | 1.02 |
| 55 | 7.77 | O 55% | 1.29 | 0.72 | 0.88 | 0.96 |
| 56 | 7.78 | O 73% | 0.02 | 0.66 | 0.31 | 0.33 |
| 57 | 7.86 | O 66% | 0.83 | 0.50 | 0.80 | 0.71 |
| 58 | 8.05 | O 59% | 1.23 | 0.43 | 1.20 | 0.95 |
| 59 | 8.10 | O 62% | 0.90 | 0.43 | 0.61 | 0.65 |
| 60 | 8.15 | O 63% | 0.89 | 0.56 | 1.10 | 0.85 |
| 61 | 8.19 | O 68% | 0.39 | −0.44 | 0.31 | 0.09 |
| 62 | 8.38 | O 78% | 0.44 | −0.23 | 0.60 | 0.27 |
| 63 | 8.48 | O 54% | 0.64 | 0.37 | 0.83 | 0.62 |
| 64 | 8.56 | O 47% | 0.94 | 1.23 | 0.84 | 1.00 |
| 65 | 8.84 | O 54% | 1.16 | 1.07 | 1.15 | 1.13 |
| 66 | 9.01 | O 49% | 0.78 | 0.34 | 0.96 | 0.69 |
| 67 | 9.14 | O 44% | 0.86 | 0.84 | 0.98 | 0.89 |
| 68 | 9.24 | O 42% | 1.41 | 0.39 | 1.41 | 1.07 |
| 69 | 9.68 | O 55% | 1.01 | 1.08 | 0.86 | 0.98 |
| 70 | 9.77 | O 43% | 1.00 | 1.17 | 0.91 | 1.03 |
| 71 | 10.33 | O 70% | 1.08 | 1.67 | 1.82 | 1.52 |
| 72 | 10.49 | O 68% | −0.27 | 0.93 | 0.55 | 0.41 |
| 73 | 10.71 | O 64% | −0.26 | 0.98 | 0.41 | 0.38 |
| 74 | 10.75 | O 64% | 0.10 | 0.43 | 1.05 | 0.52 |
| 75 | 11.12 | O 63% | 0.50 | 0.46 | 1.01 | 0.66 |
| 76 | 11.21 | O 58% | −0.14 | 1.48 | 0.95 | 0.77 |
| 77 | 11.37 | O 64% | −0.59 | 0.76 | 0.66 | 0.28 |
| 78 | 11.62 | O 74% | 1.10 | 1.52 | 1.11 | 1.24 |
| 79 | 11.82 | O 71% | 1.11 | 1.50 | 1.18 | 1.26 |
| 80 | 11.98 | O 85% | 0.48 | 0.76 | 0.44 | 0.56 |
| 81 | 12.17 | O 92% | 0.49 | 0.54 | 0.29 | 0.44 |
| 82 | 12.49 | O 87% | 0.59 | 0.90 | 0.74 | 0.74 |
| 83 | 12.51 | O 82% | 0.91 | 0.80 | 0.75 | 0.82 |
| 84 | 12.62 | O 90% | 0.19 | 0.23 | 0.24 | 0.22 |
| 85 | 12.78 | O 78% | 0.65 | 0.78 | 0.39 | 0.61 |
| 86 | 12.87 | O 70% | 0.81 | 1.08 | 1.25 | 1.05 |
| 87 | 13.06 | O 78% | 0.98 | 0.84 | 0.76 | 0.86 |
| 88 | 13.31 | O 83% | 0.64 | 0.75 | 0.45 | 0.61 |
| 89 | 13.39 | O 69% | 1.09 | 1.16 | 1.07 | 1.11 |
| 90 | 13.50 | O 80% | 0.49 | 0.31 | 0.28 | 0.36 |
| 91 | 13.57 | O 81% | 0.51 | 0.39 | 0.26 | 0.39 |
| 92 | 13.78 | O 74% | 1.06 | 1.09 | 1.45 | 1.20 |
| 93 | 14.35 | O 94% | 0.38 | 0.66 | 0.60 | 0.55 |
| 94 | 14.74 | O 89% | 0.41 | 0.55 | 0.57 | 0.51 |
| 95 | 15.21 | O 89% | 0.50 | 0.65 | 0.87 | 0.67 |
| 96 | 15.60 | O 85% | 0.57 | 0.71 | 0.83 | 0.70 |
| 97 | 15.97 | O 83% | 0.49 | 0.74 | 0.60 | 0.61 |
| 98 | 16.07 | O 79% | 0.30 | 0.64 | 0.39 | 0.44 |
| 99 | 16.57 | O 70% | 0.21 | 0.27 | 0.09 | 0.19 |
| 100 | 16.78 | O 78% | 0.50 | 0.34 | 0.50 | 0.45 |
| 101 | 16.83 | O 74% | 0.18 | 0.24 | 0.01 | 0.14 |
| 102 | 16.85 | O 79% | 0.47 | 0.27 | 0.46 | 0.40 |
| 103 | 17.02 | O 79% | 0.14 | 0.31 | 0.16 | 0.20 |
| 104 | 17.22 | O 82% | 0.42 | 0.50 | 0.36 | 0.42 |
| 105 | 17.24 | O 74% | 0.17 | 0.33 | 0.15 | 0.22 |
| 106 | 17.28 | O 83% | 0.52 | 0.47 | 0.44 | 0.47 |
| 107 | 17.34 | O 76% | 0.41 | 0.49 | 0.34 | 0.41 |
| 108 | 17.52 | O 73% | 0.15 | 0.43 | 0.23 | 0.27 |
| 109 | 17.67 | O 82% | 0.35 | 0.24 | 0.30 | 0.30 |
| 110 | 17.93 | O 82% | 0.42 | 0.16 | 0.25 | 0.27 |
| 111 | 18.41 | O 86% | 0.40 | 0.42 | 0.47 | 0.43 |
| 112 | 18.45 | O 88% | 0.46 | 0.38 | 0.53 | 0.46 |
| 113 | 18.81 | O 85% | 0.26 | 0.17 | 0.31 | 0.24 |
| 114 | 18.84 | O 81% | 0.34 | 0.47 | 0.42 | 0.41 |
| 115 | 19.31 | O 85% | 0.74 | 0.60 | 0.74 | 0.70 |
| 116 | 19.35 | O 80% | 0.29 | 0.65 | 0.58 | 0.51 |
| 117 | 19.35 | O 79% | 0.29 | 0.65 | 0.58 | 0.51 |
| 118 | 19.39 | O 82% | 0.52 | 0.53 | 0.62 | 0.56 |
| 119 | 19.78 | O 80% | 0.41 | 0.58 | 0.71 | 0.57 |
| 120 | 19.79 | O 82% | 0.37 | 0.54 | 0.61 | 0.51 |
| 121 | 19.81 | O 81% | 0.49 | 0.86 | 0.87 | 0.74 |
| 122 | 20.01 | O 77% | 0.17 | 0.49 | 0.64 | 0.43 |
| 123 | 20.03 | O 78% | 0.34 | 0.51 | 0.76 | 0.54 |
| 124 | 20.06 | O 79% | 0.43 | 0.91 | 0.87 | 0.74 |
| 125 | 28.38 | O 74% | 0.74 | 0.95 | 0.52 | 0.74 |
| 126 | 28.51 | O 65% | 0.83 | 1.16 | 0.62 | 0.87 |
| 127 | 28.76 | O 88% | 0.50 | 0.70 | 0.56 | 0.59 |
| 128 | 28.76 | O 92% | 0.50 | 0.70 | 0.56 | 0.59 |
| 129 | 28.85 | O 86% | 0.70 | 0.61 | 0.56 | 0.62 |
| 130 | 29.03 | O 87% | 0.31 | 0.56 | 0.52 | 0.46 |
| 131 | 29.06 | O 92% | 0.37 | 0.53 | 0.55 | 0.48 |
| 132 | 29.14 | O 81% | 0.45 | 0.58 | 0.58 | 0.54 |
| 133 | 29.31 | O 96% | 0.31 | 0.41 | 0.43 | 0.38 |
| 134 | 29.41 | O 97% | 0.31 | 0.40 | 0.41 | 0.37 |
| 135 | 29.44 | O 72% | 0.29 | 0.44 | 0.40 | 0.38 |
| 136 | 29.46 | O 81% | 0.35 | 0.49 | 0.51 | 0.45 |
| 137 | 29.57 | O 64% | 0.36 | 0.52 | 0.48 | 0.45 |
| 138 | 29.74 | O 68% | 0.28 | 0.51 | 0.63 | 0.48 |
| 139 | 29.80 | O 67% | 0.33 | 0.71 | 0.62 | 0.55 |
| 140 | 30.26 | O 63% | 0.55 | 0.78 | 0.58 | 0.64 |
| 141 | 30.51 | O 62% | 0.43 | 0.51 | 0.60 | 0.51 |
| 142 | 30.59 | O 61% | 0.46 | 0.46 | 0.54 | 0.49 |
| 143 | 30.78 | O 62% | 0.29 | 0.58 | 0.59 | 0.49 |
| 144 | 31.11 | O 61% | 0.25 | 0.39 | 0.47 | 0.37 |
| 145 | 31.19 | O 58% | 0.33 | 0.53 | 0.54 | 0.47 |
| 146 | 31.71 | O 58% | 0.26 | 0.37 | 0.39 | 0.34 |
| 147 | 31.80 | O 61% | 0.20 | 0.37 | 0.48 | 0.35 |
| 148 | 31.97 | O 59% | 0.35 | 0.42 | 0.46 | 0.41 |
| 149 | 32.48 | O 57% | 0.36 | 0.37 | 0.44 | 0.39 |
| 150 | 32.87 | O 58% | 0.28 | 0.27 | 0.36 | 0.30 |
| 151 | 33.55 | O 57% | 0.29 | 0.29 | 0.28 | 0.29 |
| 152 | 33.85 | O 58% | 0.37 | 0.38 | 0.31 | 0.35 |
| 153 | 33.98 | O 59% | 0.17 | 0.26 | 0.38 | 0.27 |
| 154 | 34.21 | O 58% | 0.21 | 0.33 | 0.26 | 0.27 |
| 155 | 34.44 | O 58% | 0.19 | 0.25 | 0.35 | 0.26 |
| 156 | 34.46 | O 59% | 0.16 | 0.36 | 0.15 | 0.22 |

Over the whole mesh, with the branches numbered by frequency at each wave vector:

| Branch | Range (THz) | Mean γ | Its standard deviation | Heat capacity at 300 K (k) | Mostly |
| --- | --- | --- | --- | --- | --- |
| 1 | 0.40 to 1.98 | 0.17 | 0.82 | 0.994 | Cu 64% |
| 2 | 0.51 to 2.17 | −0.16 | 0.85 | 0.993 | Cu 66% |
| 3 | 0.71 to 2.30 | 0.28 | 0.93 | 0.992 | Cu 67% |
| 4 | 1.33 to 2.41 | 0.46 | 0.72 | 0.990 | Cu 68% |
| 5 | 1.73 to 2.48 | 0.75 | 0.88 | 0.989 | Cu 71% |
| 6 | 1.88 to 2.65 | 1.11 | 1.15 | 0.988 | Cu 71% |
| 7 | 2.09 to 2.80 | 0.95 | 0.99 | 0.987 | Cu 73% |
| 8 | 2.31 to 2.89 | 0.73 | 0.72 | 0.986 | Cu 70% |
| 9 | 2.51 to 3.03 | 0.81 | 0.69 | 0.984 | Cu 70% |
| 10 | 2.59 to 3.13 | 0.61 | 0.59 | 0.983 | Cu 65% |
| 11 | 2.74 to 3.38 | 0.45 | 0.44 | 0.980 | Cu 61% |
| 12 | 2.83 to 3.43 | 0.42 | 0.38 | 0.978 | Cu 57% |
| 13 | 3.03 to 3.61 | 0.58 | 0.39 | 0.977 | Cu 56% |
| 14 | 3.18 to 3.69 | 0.61 | 0.37 | 0.975 | Cu 53% |
| 15 | 3.40 to 3.77 | 0.52 | 0.33 | 0.973 | Cu 56% |
| 16 | 3.45 to 3.89 | 0.65 | 0.34 | 0.971 | Cu 51% |
| 17 | 3.55 to 4.01 | 0.60 | 0.36 | 0.969 | Cu 49% |
| 18 | 3.65 to 4.12 | 0.59 | 0.31 | 0.968 | Cu 50% |
| 19 | 3.77 to 4.26 | 0.61 | 0.27 | 0.966 | Cu 48% |
| 20 | 3.89 to 4.38 | 0.66 | 0.30 | 0.964 | Cu 46% |
| 21 | 3.94 to 4.46 | 0.75 | 0.31 | 0.962 | Cu 43% |
| 22 | 4.14 to 4.61 | 0.97 | 0.40 | 0.960 | Cu 40% |
| 23 | 4.23 to 4.72 | 0.88 | 0.31 | 0.958 | Cu 39% |
| 24 | 4.38 to 4.77 | 0.85 | 0.34 | 0.956 | O 41% |
| 25 | 4.44 to 4.92 | 0.87 | 0.37 | 0.954 | O 42% |
| 26 | 4.55 to 5.00 | 0.86 | 0.38 | 0.952 | O 42% |
| 27 | 4.70 to 5.14 | 0.73 | 0.29 | 0.950 | O 42% |
| 28 | 4.81 to 5.24 | 0.66 | 0.24 | 0.948 | O 44% |
| 29 | 4.95 to 5.33 | 0.63 | 0.27 | 0.946 | O 46% |
| 30 | 5.04 to 5.36 | 0.66 | 0.24 | 0.944 | O 51% |
| 31 | 5.16 to 5.46 | 0.66 | 0.24 | 0.942 | O 48% |
| 32 | 5.20 to 5.55 | 0.67 | 0.24 | 0.940 | O 49% |
| 33 | 5.35 to 5.63 | 0.63 | 0.25 | 0.938 | O 53% |
| 34 | 5.45 to 5.71 | 0.63 | 0.23 | 0.936 | O 52% |
| 35 | 5.50 to 5.78 | 0.66 | 0.23 | 0.934 | O 51% |
| 36 | 5.62 to 5.88 | 0.82 | 0.34 | 0.932 | O 49% |
| 37 | 5.66 to 6.00 | 0.77 | 0.31 | 0.930 | O 50% |
| 38 | 5.81 to 6.11 | 0.69 | 0.21 | 0.928 | O 52% |
| 39 | 5.88 to 6.23 | 0.65 | 0.19 | 0.925 | O 52% |
| 40 | 5.94 to 6.32 | 0.64 | 0.17 | 0.923 | O 53% |
| 41 | 6.07 to 6.43 | 0.68 | 0.15 | 0.921 | O 53% |
| 42 | 6.24 to 6.52 | 0.68 | 0.18 | 0.918 | O 54% |
| 43 | 6.34 to 6.62 | 0.67 | 0.17 | 0.915 | O 57% |
| 44 | 6.44 to 6.67 | 0.67 | 0.16 | 0.913 | O 56% |
| 45 | 6.52 to 6.79 | 0.64 | 0.19 | 0.910 | O 58% |
| 46 | 6.66 to 6.92 | 0.63 | 0.22 | 0.908 | O 58% |
| 47 | 6.75 to 7.00 | 0.56 | 0.21 | 0.905 | O 61% |
| 48 | 6.84 to 7.17 | 0.54 | 0.19 | 0.902 | O 61% |
| 49 | 7.00 to 7.24 | 0.54 | 0.26 | 0.899 | O 61% |
| 50 | 7.11 to 7.36 | 0.56 | 0.28 | 0.896 | O 61% |
| 51 | 7.18 to 7.47 | 0.60 | 0.26 | 0.894 | O 61% |
| 52 | 7.29 to 7.56 | 0.64 | 0.23 | 0.891 | O 61% |
| 53 | 7.36 to 7.64 | 0.65 | 0.21 | 0.888 | O 63% |
| 54 | 7.49 to 7.77 | 0.67 | 0.19 | 0.885 | O 59% |
| 55 | 7.58 to 7.90 | 0.61 | 0.21 | 0.882 | O 62% |
| 56 | 7.65 to 7.97 | 0.52 | 0.20 | 0.880 | O 64% |
| 57 | 7.75 to 8.02 | 0.53 | 0.20 | 0.877 | O 65% |
| 58 | 7.86 to 8.10 | 0.50 | 0.20 | 0.874 | O 65% |
| 59 | 8.00 to 8.18 | 0.51 | 0.18 | 0.871 | O 64% |
| 60 | 8.07 to 8.28 | 0.54 | 0.17 | 0.869 | O 61% |
| 61 | 8.16 to 8.37 | 0.52 | 0.17 | 0.866 | O 63% |
| 62 | 8.21 to 8.45 | 0.60 | 0.17 | 0.864 | O 60% |
| 63 | 8.35 to 8.61 | 0.70 | 0.18 | 0.861 | O 56% |
| 64 | 8.43 to 8.81 | 0.75 | 0.24 | 0.857 | O 52% |
| 65 | 8.62 to 8.99 | 0.94 | 0.16 | 0.850 | O 48% |
| 66 | 8.72 to 9.13 | 0.93 | 0.18 | 0.846 | O 49% |
| 67 | 8.90 to 9.32 | 0.99 | 0.14 | 0.840 | O 43% |
| 68 | 9.17 to 9.49 | 1.12 | 0.16 | 0.834 | O 41% |
| 69 | 9.28 to 9.70 | 1.14 | 0.11 | 0.828 | O 45% |
| 70 | 9.57 to 10.05 | 1.21 | 0.11 | 0.819 | O 44% |
| 71 | 10.26 to 10.52 | 0.50 | 0.34 | 0.799 | O 71% |
| 72 | 10.38 to 10.76 | 0.42 | 0.26 | 0.791 | O 68% |
| 73 | 10.59 to 10.89 | 0.42 | 0.18 | 0.785 | O 63% |
| 74 | 10.71 to 10.97 | 0.29 | 0.13 | 0.782 | O 62% |
| 75 | 11.04 to 11.20 | 0.49 | 0.11 | 0.773 | O 61% |
| 76 | 11.12 to 11.36 | 0.63 | 0.22 | 0.769 | O 64% |
| 77 | 11.26 to 11.63 | 0.90 | 0.28 | 0.762 | O 68% |
| 78 | 11.44 to 11.77 | 1.20 | 0.25 | 0.757 | O 70% |
| 79 | 11.66 to 11.98 | 1.03 | 0.29 | 0.748 | O 76% |
| 80 | 11.73 to 12.11 | 0.82 | 0.26 | 0.744 | O 80% |
| 81 | 11.95 to 12.27 | 0.75 | 0.25 | 0.738 | O 84% |
| 82 | 12.15 to 12.46 | 0.57 | 0.16 | 0.730 | O 86% |
| 83 | 12.32 to 12.59 | 0.61 | 0.19 | 0.725 | O 85% |
| 84 | 12.46 to 12.73 | 0.65 | 0.20 | 0.721 | O 83% |
| 85 | 12.56 to 12.82 | 0.61 | 0.21 | 0.717 | O 84% |
| 86 | 12.73 to 13.00 | 0.76 | 0.19 | 0.711 | O 78% |
| 87 | 12.86 to 13.18 | 0.85 | 0.21 | 0.706 | O 76% |
| 88 | 13.02 to 13.31 | 0.68 | 0.18 | 0.700 | O 78% |
| 89 | 13.15 to 13.40 | 0.73 | 0.22 | 0.695 | O 77% |
| 90 | 13.23 to 13.50 | 0.67 | 0.23 | 0.691 | O 78% |
| 91 | 13.36 to 13.67 | 0.65 | 0.27 | 0.687 | O 80% |
| 92 | 13.49 to 13.83 | 0.87 | 0.22 | 0.682 | O 78% |
| 93 | 14.21 to 14.47 | 0.49 | 0.03 | 0.658 | O 92% |
| 94 | 14.52 to 14.96 | 0.52 | 0.02 | 0.640 | O 91% |
| 95 | 15.17 to 15.45 | 0.65 | 0.05 | 0.621 | O 89% |
| 96 | 15.54 to 15.63 | 0.77 | 0.06 | 0.610 | O 89% |
| 97 | 15.55 to 15.99 | 0.67 | 0.08 | 0.604 | O 87% |
| 98 | 15.96 to 16.08 | 0.43 | 0.04 | 0.595 | O 78% |
| 99 | 16.56 to 16.68 | 0.15 | 0.02 | 0.573 | O 70% |
| 100 | 16.64 to 16.80 | 0.22 | 0.07 | 0.569 | O 73% |
| 101 | 16.69 to 16.89 | 0.34 | 0.13 | 0.565 | O 75% |
| 102 | 16.85 to 16.99 | 0.33 | 0.12 | 0.562 | O 76% |
| 103 | 16.92 to 17.20 | 0.41 | 0.17 | 0.556 | O 80% |
| 104 | 16.99 to 17.35 | 0.40 | 0.13 | 0.553 | O 79% |
| 105 | 17.11 to 17.45 | 0.38 | 0.10 | 0.549 | O 79% |
| 106 | 17.27 to 17.48 | 0.39 | 0.09 | 0.546 | O 77% |
| 107 | 17.34 to 17.60 | 0.37 | 0.11 | 0.542 | O 77% |
| 108 | 17.51 to 17.70 | 0.31 | 0.08 | 0.537 | O 79% |
| 109 | 17.61 to 17.84 | 0.29 | 0.03 | 0.533 | O 80% |
| 110 | 17.83 to 18.03 | 0.32 | 0.02 | 0.525 | O 83% |
| 111 | 18.06 to 18.51 | 0.33 | 0.05 | 0.513 | O 84% |
| 112 | 18.10 to 18.64 | 0.34 | 0.05 | 0.511 | O 84% |
| 113 | 18.40 to 18.78 | 0.28 | 0.02 | 0.503 | O 81% |
| 114 | 18.75 to 18.94 | 0.42 | 0.07 | 0.493 | O 84% |
| 115 | 18.90 to 19.27 | 0.60 | 0.05 | 0.486 | O 81% |
| 116 | 18.99 to 19.33 | 0.53 | 0.04 | 0.480 | O 82% |
| 117 | 19.33 to 19.70 | 0.58 | 0.07 | 0.470 | O 82% |
| 118 | 19.42 to 19.85 | 0.57 | 0.07 | 0.465 | O 82% |
| 119 | 19.73 to 20.06 | 0.58 | 0.05 | 0.458 | O 80% |
| 120 | 19.79 to 20.14 | 0.64 | 0.07 | 0.454 | O 81% |
| 121 | 19.83 to 20.29 | 0.64 | 0.07 | 0.450 | O 81% |
| 122 | 19.99 to 20.39 | 0.58 | 0.07 | 0.447 | O 80% |
| 123 | 20.03 to 20.48 | 0.54 | 0.04 | 0.445 | O 81% |
| 124 | 20.08 to 20.58 | 0.68 | 0.06 | 0.441 | O 82% |
| 125 | 28.37 to 28.51 | 0.88 | 0.06 | 0.224 | O 73% |
| 126 | 28.45 to 28.67 | 0.80 | 0.07 | 0.222 | O 72% |
| 127 | 28.61 to 28.77 | 0.55 | 0.05 | 0.219 | O 81% |
| 128 | 28.73 to 28.80 | 0.50 | 0.05 | 0.217 | O 84% |
| 129 | 28.79 to 28.89 | 0.53 | 0.08 | 0.216 | O 86% |
| 130 | 28.84 to 29.03 | 0.46 | 0.04 | 0.213 | O 88% |
| 131 | 28.98 to 29.21 | 0.51 | 0.04 | 0.210 | O 87% |
| 132 | 29.12 to 29.28 | 0.48 | 0.05 | 0.208 | O 86% |
| 133 | 29.27 to 29.36 | 0.38 | 0.04 | 0.206 | O 94% |
| 134 | 29.30 to 29.41 | 0.41 | 0.04 | 0.205 | O 91% |
| 135 | 29.39 to 29.48 | 0.41 | 0.06 | 0.204 | O 82% |
| 136 | 29.42 to 29.58 | 0.45 | 0.04 | 0.203 | O 76% |
| 137 | 29.46 to 29.71 | 0.48 | 0.04 | 0.201 | O 72% |
| 138 | 29.68 to 30.03 | 0.51 | 0.04 | 0.196 | O 69% |
| 139 | 29.78 to 30.14 | 0.48 | 0.05 | 0.193 | O 65% |
| 140 | 29.99 to 30.41 | 0.51 | 0.05 | 0.189 | O 65% |
| 141 | 30.31 to 30.66 | 0.50 | 0.04 | 0.184 | O 63% |
| 142 | 30.49 to 30.88 | 0.50 | 0.04 | 0.181 | O 63% |
| 143 | 30.73 to 31.30 | 0.50 | 0.04 | 0.174 | O 60% |
| 144 | 31.10 to 31.42 | 0.49 | 0.03 | 0.171 | O 59% |
| 145 | 31.20 to 31.69 | 0.44 | 0.06 | 0.167 | O 59% |
| 146 | 31.59 to 31.91 | 0.40 | 0.06 | 0.163 | O 59% |
| 147 | 31.74 to 32.20 | 0.36 | 0.07 | 0.160 | O 58% |
| 148 | 31.91 to 32.56 | 0.38 | 0.05 | 0.156 | O 58% |
| 149 | 32.15 to 32.73 | 0.38 | 0.04 | 0.152 | O 57% |
| 150 | 32.88 to 33.44 | 0.26 | 0.05 | 0.140 | O 58% |
| 151 | 33.32 to 33.74 | 0.30 | 0.03 | 0.136 | O 58% |
| 152 | 33.49 to 33.92 | 0.31 | 0.04 | 0.134 | O 58% |
| 153 | 33.77 to 34.17 | 0.27 | 0.04 | 0.130 | O 58% |
| 154 | 34.00 to 34.58 | 0.29 | 0.04 | 0.126 | O 58% |
| 155 | 34.28 to 34.93 | 0.30 | 0.05 | 0.122 | O 58% |
| 156 | 34.47 to 35.66 | 0.30 | 0.04 | 0.116 | O 58% |

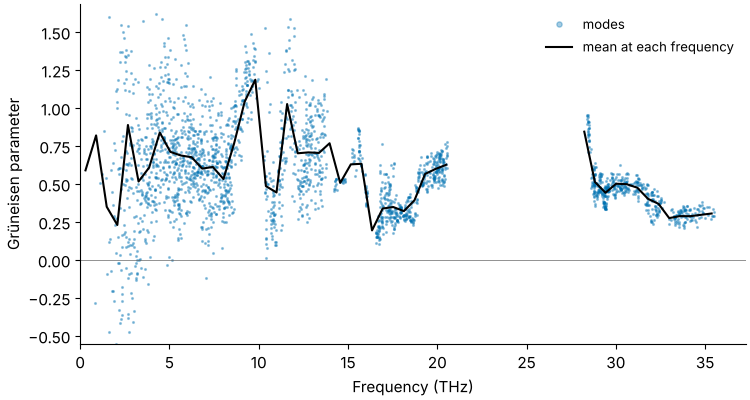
The volume Grüneisen parameters of 2,500 modes of S29 picked at random from the mesh, of which 33 lie outside the plot. A positive one softens as the crystal swells. Modes with a negative one hold 3.2% of the heat capacity at 300 K.

#### Expansion to first order

Warming at a fixed cell builds up a thermal pressure, positive in compression, whose slope with temperature is Σ c·γᵢ/V over the modes, where c is a mode's heat capacity. Letting the cell yield turns that into α = S·Σ c·γ/V. At 300 K, Cv = 1.9948 k per atom and V = 11.174 Å³ per atom, so Cv/V = 2.4649 MPa/K.

| Direction | γ, weighted by heat capacity | Thermal pressure's slope (MPa/K) | α (10⁻⁶/K) |
| --- | --- | --- | --- |
| xx | 0.636 | 1.567 | 8.61 |
| yy | 0.677 | 1.668 | 6.68 |
| zz | 0.561 | 1.382 | 3.88 |
| yz | −0.109 | −0.268 | −5.26 |
| xz | 0.140 | 0.344 | 9.64 |
| xy | −0.007 | −0.017 | −10.24 |

The first three add up to a volume coefficient of 19.2×10⁻⁶/K, and the shears are engineering strains. The tensor's principal values are 0.8, 3.0, 15.4×10⁻⁶/K. Zero-point motion alone swells the static cell by 0.70% in volume. The heat capacity at constant pressure adds T·V·α·C·α, which is 0.0085 k per atom at 300 K.

| T (K) | γ = αBV/Cv | α along a (10⁻⁶/K) | along b | along c | α volume | Volume over the static one (%) | Cp (J/(K mol of atoms)) |
| --- | --- | --- | --- | --- | --- | --- | --- |
| 30 | 0.637 | 1.13 | 1.13 | −0.53 | 1.02 | 0.697 | 0.853 |
| 40 | 0.677 | 1.90 | 1.98 | −0.70 | 2.06 | 0.699 | 1.614 |
| 50 | 0.698 | 2.62 | 2.82 | −0.69 | 3.26 | 0.701 | 2.477 |
| 75 | 0.710 | 4.11 | 4.47 | −0.12 | 6.32 | 0.713 | 4.724 |
| 100 | 0.703 | 5.21 | 5.56 | 0.73 | 9.01 | 0.733 | 6.796 |
| 125 | 0.691 | 6.03 | 6.34 | 1.55 | 11.21 | 0.758 | 8.618 |
| 150 | 0.677 | 6.67 | 6.94 | 2.27 | 13.02 | 0.788 | 10.213 |
| 200 | 0.651 | 7.57 | 7.82 | 3.39 | 15.75 | 0.861 | 12.861 |
| 250 | 0.630 | 8.19 | 8.43 | 4.21 | 17.71 | 0.944 | 14.963 |
| 300 | 0.613 | 8.64 | 8.87 | 4.81 | 19.17 | 1.037 | 16.656 |
| 350 | 0.600 | 8.98 | 9.20 | 5.28 | 20.28 | 1.136 | 18.028 |
| 400 | 0.589 | 9.24 | 9.46 | 5.64 | 21.15 | 1.239 | 19.142 |
| 450 | 0.581 | 9.44 | 9.66 | 5.92 | 21.83 | 1.347 | 20.048 |
| 500 | 0.575 | 9.60 | 9.81 | 6.14 | 22.38 | 1.457 | 20.788 |
| 600 | 0.566 | 9.83 | 10.04 | 6.47 | 23.17 | 1.685 | 21.902 |
| 700 | 0.560 | 9.99 | 10.19 | 6.69 | 23.71 | 1.920 | 22.679 |
| 800 | 0.556 | 10.09 | 10.30 | 6.84 | 24.08 | 2.159 | 23.241 |
| 900 | 0.553 | 10.17 | 10.37 | 6.95 | 24.35 | 2.401 | 23.661 |
| 1000 | 0.551 | 10.23 | 10.43 | 7.03 | 24.55 | 2.646 | 23.985 |

Under 30 K the mesh is too coarse for the few modes that count.

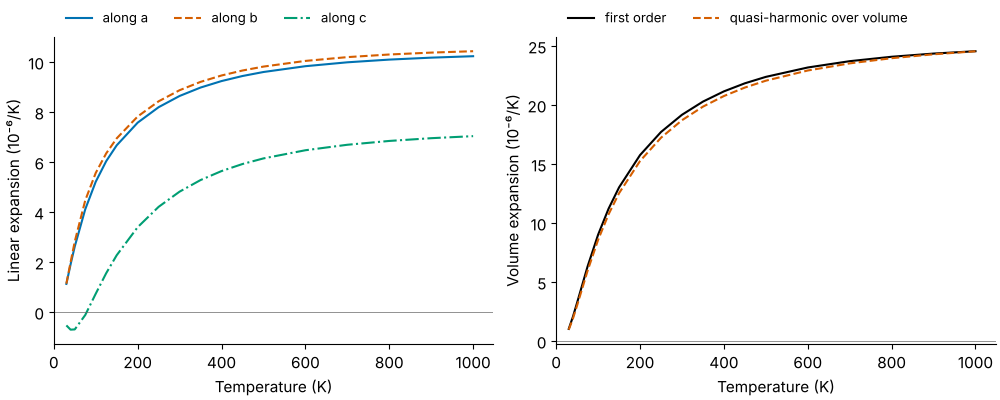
The coefficients of thermal expansion of S29, along the conventional cell's axes to first order (left) and of its volume (right). The quasi-harmonic curve ends where its least free energy leaves the volumes in the fit, or at 1,000 K.

#### The quasi-harmonic approximation over volume

At each of these volumes the cell's shape and the atoms were relaxed in the static potential, and the phonons were calculated again. Energies are in meV per atom, the static one being measured from the static minimum.

| Change (%) | Volume (Å³/atom) | Static energy | Static pressure (GPa) | Lowest mode (THz) | Mean (THz) | Phonons' free energy at 0 K | 300 K | 600 K | 900 K | In the fit |
| --- | --- | --- | --- | --- | --- | --- | --- | --- | --- | --- |
| −3.5 | 10.782 | 3.73 | 3.214 | 0.42 | 14.496 | 89.93 | 66.76 | −6.78 | −114.60 | yes |
| −2.0 | 10.950 | 1.17 | 1.721 | 0.41 | 14.389 | 89.26 | 65.82 | −8.28 | −116.73 | yes |
| −1.0 | 11.062 | 0.28 | 0.825 | 0.41 | 14.322 | 88.85 | 65.22 | −9.24 | −118.08 | yes |
| 0.0 | 11.174 | 0.00 | 0.000 | 0.40 | 14.259 | 88.45 | 64.65 | −10.16 | −119.40 | yes |
| 1.0 | 11.285 | 0.27 | −0.756 | 0.40 | 14.200 | 88.09 | 64.13 | −10.99 | −120.57 | yes |
| 2.0 | 11.397 | 1.05 | −1.465 | 0.39 | 14.142 | 87.73 | 63.58 | −11.89 | −121.86 | yes |
| 3.5 | 11.565 | 3.12 | −2.458 | 0.38 | 14.062 | 87.24 | 62.85 | −13.07 | −123.54 | yes |
| 5.0 | 11.732 | 6.15 | −3.326 | 0.38 | 13.979 | 86.72 | 61.98 | −14.55 | −125.68 | yes |
| 7.0 | 11.956 | 11.50 | −4.322 | 0.37 | 13.890 | 86.17 | 61.13 | −15.95 | −127.68 | yes |
| 9.5 | 12.235 | 19.97 | −5.357 | 0.37 | 13.785 | 85.52 | 60.11 | −17.66 | −130.13 | yes |

The static energy is fitted by a third-order Birch–Murnaghan curve, which gives the calculated pressures within 0.02 GPa, and the phonons' free energy by a parabola, which misses it at 300 K by at most 0.077 meV per atom. Their sum F is least at the equilibrium volume. There B = V·∂²F/∂V², α = (∂s/∂V)/B with s the entropy, and Cp = Cv + T·V·B·α².

| T (K) | Volume (Å³/atom) | B (GPa) | α volume (10⁻⁶/K) | The same to first order | Cp (J/(K mol of atoms)) |
| --- | --- | --- | --- | --- | --- |
| 0 | 11.2506 | 78.7 | 0.0 | 0.0 | 0.000 |
| 50 | 11.2513 | 78.6 | 3.0 | 3.3 | 2.498 |
| 75 | 11.2524 | 78.6 | 6.0 | 6.3 | 4.754 |
| 100 | 11.2546 | 78.5 | 8.6 | 9.0 | 6.828 |
| 125 | 11.2575 | 78.3 | 10.7 | 11.2 | 8.650 |
| 150 | 11.2607 | 78.2 | 12.5 | 13.0 | 10.245 |
| 200 | 11.2684 | 77.9 | 15.2 | 15.8 | 12.891 |
| 250 | 11.2778 | 77.6 | 17.2 | 17.7 | 14.990 |
| 300 | 11.2876 | 77.3 | 18.7 | 19.2 | 16.681 |
| 350 | 11.2989 | 76.9 | 19.9 | 20.3 | 18.049 |
| 400 | 11.3101 | 76.6 | 20.8 | 21.2 | 19.158 |
| 450 | 11.3221 | 76.3 | 21.5 | 21.8 | 20.059 |
| 500 | 11.3345 | 75.9 | 22.1 | 22.4 | 20.795 |
| 600 | 11.3599 | 75.2 | 22.9 | 23.2 | 21.898 |
| 700 | 11.3864 | 74.6 | 23.5 | 23.7 | 22.666 |
| 800 | 11.4136 | 73.9 | 24.0 | 24.1 | 23.218 |
| 900 | 11.4412 | 73.2 | 24.3 | 24.4 | 23.628 |
| 1000 | 11.4692 | 72.5 | 24.5 | 24.6 | 23.942 |

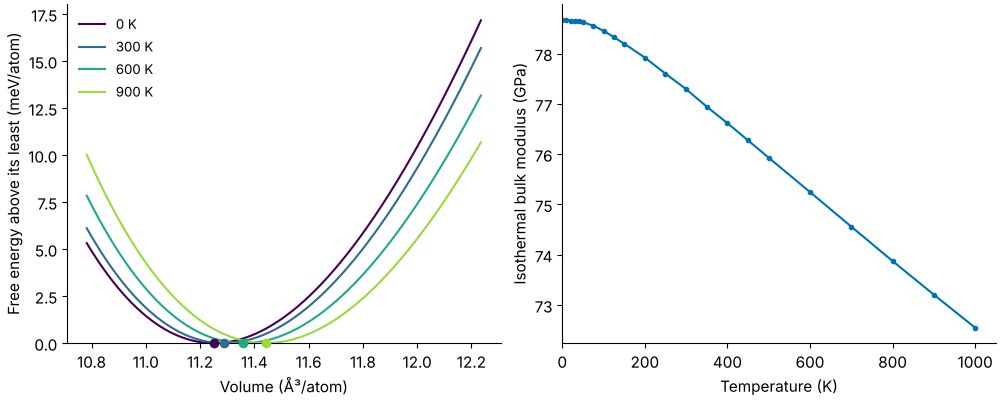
The fitted quasi-harmonic free energy of S29 against volume, each curve measured from its own lowest value, with a dot on each minimum that lies inside the range (left). The bulk modulus is the curvature at the minimum (right).

#### Error bars

The first-order calculation was repeated with a supercell of 1664 atoms, a mesh of 8×6×2 and strains of ±1.0%. Its lowest mode is 0.59 THz. At 300 K the two runs give the following.

| Run | α along a (10⁻⁶/K) | along b | along c | α volume | γ = αBV/Cv | Static B (GPa) | Cp (J/(K mol of atoms)) | Entropy (J/(K mol of atoms)) |
| --- | --- | --- | --- | --- | --- | --- | --- | --- |
| Main | 8.64 | 8.87 | 4.81 | 19.17 | 0.61 | 78.80 | 16.66 | 16.87 |
| Repeated | 8.07 | 9.18 | 4.54 | 18.54 | 0.59 | 78.89 | 16.65 | 16.87 |

The fit over volume was repeated without an outer volume.

| Fit | B (GPa) | α volume (10⁻⁶/K) |
| --- | --- | --- |
| All volumes | 77.29 | 18.70 |
| Without the smallest | 77.24 | 18.77 |
| Without the largest | 77.02 | 18.78 |

| Value | Source | Arithmetic | Change |
| --- | --- | --- | --- |
| Volume expansion, first order (10⁻⁶/K) | supercell, mesh and strain | 18.54 − 19.17 | −0.63 |
| Volume expansion, first order (10⁻⁶/K) | the two theories | 18.70 − 19.17 | −0.47 |
| Volume expansion, quasi-harmonic over volume (10⁻⁶/K) | the two theories | 19.17 − 18.70 | 0.47 |
| Volume expansion, quasi-harmonic over volume (10⁻⁶/K) | the fit's range | 18.78 − 18.70 | 0.08 |
| Grüneisen parameter, αBV/Cv | supercell, mesh and strain | 0.59 − 0.61 | −0.02 |
| Grüneisen parameter, αBV/Cv | the two theories | −0.47 × 0.0320, which is BV/Cv in 10⁶ K | −0.02 |
| Cp (J/(K mol of atoms)) | supercell, mesh and strain | 16.65 − 16.66 | −0.01 |
| Cp (J/(K mol of atoms)) | the expansion's bar | 2 × 0.79/19.17 × 0.07, which is Cp − Cv | 0.01 |
| Vibrational entropy (J/(K mol of atoms)) | supercell, mesh and strain | 16.87 − 16.87 | 0.00 |
| Static bulk modulus (GPa) | supercell, mesh and strain | 78.89 − 78.80 | 0.09 |
| Bulk modulus, quasi-harmonic over volume (GPa) | the fit's range | 77.02 − 77.29 | −0.27 |

A value's bar is the root of the sum of the squares of its changes, and at least one in the last place that is printed.

### The polymorph's values

| At 300 K | Value | Error bar | The bar covers |
| --- | --- | --- | --- |
| Volume expansion, first order (10⁻⁶/K) | 19.2 | ±0.8 | supercell, mesh and strain; the two theories |
| Volume expansion, quasi-harmonic over volume (10⁻⁶/K) | 18.7 | ±0.5 | the two theories; the fit's range |
| Grüneisen parameter, αBV/Cv | 0.61 | ±0.03 | supercell, mesh and strain; the two theories |
| Cp (J/(K mol of atoms)) | 16.66 | ±0.01 | supercell, mesh and strain; the expansion's bar |
| Vibrational entropy (J/(K mol of atoms)) | 16.87 | ±0.01 | supercell, mesh and strain |
| Static bulk modulus (GPa) | 78.8 | ±0.1 | supercell, mesh and strain |
| Bulk modulus, quasi-harmonic over volume (GPa) | 77.3 | ±0.3 | the fit's range |
| Cp (J/(g K)) | 0.587 | ±0.001 | supercell, mesh and strain; the expansion's bar |
| Debye temperature of the hot limit, from the mean square frequency (K) | 1073 | not calculated | nothing |

The linear expansion of S29 at 300 K, to first order and in 10⁻⁶/K, is:

| Run | Along a | Along b | Along c | Least principal value | Middle | Greatest |
| --- | --- | --- | --- | --- | --- | --- |
| Main | 8.6 | 8.9 | 4.8 | 0.8 | 3.0 | 15.4 |
| Repeated with other settings | 8.1 | 9.2 | 4.5 | 0.2 | 2.9 | 15.4 |

No bar covers anharmonicity beyond the quasi-harmonic level or the functional's error. The potential has no spins, so magnetic order, its heat capacity and its coupling to the lattice are left out. No separate long-range electric term is added to the phonons, so the splitting of longitudinal from transverse optical modes is missing at Γ and rough near it. Values above room temperature assume that the phase survives.

## Thermal conductivity of the lattice of polymorph S29

The phonons here are calculated in the learned interatomic potential that was used for the structure search.

Phonons carry heat in two ways. Each mode travels as a particle until it is scattered, which gives κ = Σ c·v·v·τ/V from its heat capacity c, group velocity v and lifetime τ. Where branches lie closer together than their widths, heat also passes between them like a wave. That second part, the coherence, comes from the terms of the Green–Kubo formula that join two different branches at one wave vector, each weighted by a Lorentzian of their difference in frequency with the sum of their widths. It is negligible in simple crystals, but its share grows with temperature, and it can dominate in large or soft cells. Both need the modes' widths, and so the cubic part of the energy.

### Polymorph S29

The structure (52 atoms in the primitive cell) is at rest in the potential, and its harmonic constants come from a supercell of 3380 atoms.

#### How anharmonic it is

Six supercells were drawn at each temperature from the harmonic phonons' own distribution of displacements, with zero-point motion and without modes under 0.3 THz. The measure is the rms of the force that the harmonic constants miss, over the rms of the whole force. The test's supercell is smaller than the phonons', and has harmonic constants of its own. Perturbation theory is taken here to be rough where that passes 0.4.

| T (K) | All atoms | O | P | Ca | Cu |
| --- | --- | --- | --- | --- | --- |
| 100 | 0.176 | 0.177 | 0.172 | 0.176 | 0.208 |
| 300 | 0.198 | 0.195 | 0.183 | 0.251 | 0.284 |
| 600 | 0.268 | 0.270 | 0.225 | 0.391 | 0.377 |

#### Third-order force constants

Each atom of the primitive cell was moved by ±0.03 Å along each axis, together with each atom within 4.94 Å of it, in a supercell of 260 atoms. That took 82,872 supercells. From the force F on a third atom, Φ = −[F(+,+) − F(+,−) − F(−,+) + F(−,−)]/(4h²), where h is the step. The constants were kept for the 48,586 ordered sets of three atoms, the first in the primitive cell, that all lie within that range of one another. They should not depend on the order of the three, and averaging over the orders changed them by 0.23%. They should also sum to zero over any one atom, since moving the whole crystal costs nothing. The cut-off breaks that rule slightly, and restoring it changed them by 0.48%.

#### Widths

A mode decays into two others, or merges with one, at a rate given by the golden rule, and its width is that rate over 2π. The sum runs over a mesh of 105 wave vectors, of which 53 are distinct, with tetrahedra for the conservation of energy. Natural isotopes add a width that doesn't depend on temperature. Widths here are full widths in THz, and a lifetime is τ = 1/(2π × width). These are the optical modes at Γ. The rule fails for a mode that is wider than its frequency, and overstates the isotopes' width in a flat branch. No separate long-range electric term is added to the phonons, so the splitting of longitudinal from transverse optical modes is missing at Γ and rough near it.

| Mode | THz | Width at 100 K | 300 K | 600 K | From isotopes | Lifetime at 300 K (ps) |
| --- | --- | --- | --- | --- | --- | --- |
| 4 | 1.75 | 0.0087 | 0.0368 | 0.0771 | 0.0002 | 4.31 |
| 5 | 1.84 | 0.0103 | 0.0453 | 0.0958 | 0.0003 | 3.49 |
| 6 | 1.85 | 0.0063 | 0.0268 | 0.0563 | 0.0002 | 5.89 |
| 7 | 2.32 | 0.0157 | 0.0694 | 0.1462 | 0.0008 | 2.27 |
| 8 | 2.39 | 0.0164 | 0.0716 | 0.1517 | 0.0005 | 2.21 |
| 9 | 2.57 | 0.0223 | 0.1007 | 0.2151 | 0.0013 | 1.56 |
| 10 | 2.71 | 0.0246 | 0.1112 | 0.2364 | 0.0008 | 1.42 |
| 11 | 2.78 | 0.0130 | 0.0627 | 0.1355 | 0.0009 | 2.50 |
| 12 | 3.09 | 0.0107 | 0.0507 | 0.1087 | 0.0003 | 3.12 |
| 13 | 3.22 | 0.0107 | 0.0485 | 0.1032 | 0.0003 | 3.27 |
| 14 | 3.33 | 0.0106 | 0.0502 | 0.1082 | 0.0007 | 3.12 |
| 15 | 3.42 | 0.0158 | 0.0738 | 0.1577 | 0.0004 | 2.14 |
| 16 | 3.62 | 0.0113 | 0.0476 | 0.1004 | 0.0006 | 3.30 |
| 17 | 3.79 | 0.0100 | 0.0438 | 0.0931 | 0.0004 | 3.60 |
| 18 | 4.07 | 0.0172 | 0.0687 | 0.1442 | 0.0011 | 2.28 |
| 19 | 4.08 | 0.0160 | 0.0635 | 0.1338 | 0.0013 | 2.46 |
| 20 | 4.23 | 0.0264 | 0.0892 | 0.1841 | 0.0004 | 1.78 |
| 21 | 4.25 | 0.0167 | 0.0665 | 0.1400 | 0.0004 | 2.38 |
| 22 | 4.38 | 0.0335 | 0.1133 | 0.2322 | 0.0017 | 1.38 |
| 23 | 4.51 | 0.0174 | 0.0653 | 0.1364 | 0.0007 | 2.41 |
| 24 | 4.57 | 0.0562 | 0.1841 | 0.3772 | 0.0008 | 0.861 |
| 25 | 4.58 | 0.0320 | 0.1096 | 0.2249 | 0.0006 | 1.44 |
| 26 | 4.72 | 0.0378 | 0.1333 | 0.2740 | 0.0019 | 1.18 |
| 27 | 4.79 | 0.0158 | 0.0652 | 0.1383 | 0.0005 | 2.42 |
| 28 | 5.00 | 0.0228 | 0.0888 | 0.1864 | 0.0009 | 1.77 |
| 29 | 5.09 | 0.0230 | 0.0957 | 0.2028 | 0.0004 | 1.66 |
| 30 | 5.19 | 0.0327 | 0.1249 | 0.2644 | 0.0006 | 1.27 |
| 31 | 5.26 | 0.0247 | 0.0998 | 0.2109 | 0.0012 | 1.58 |
| 32 | 5.29 | 0.0263 | 0.1014 | 0.2123 | 0.0006 | 1.56 |
| 33 | 5.41 | 0.0148 | 0.0586 | 0.1241 | 0.0006 | 2.69 |
| 34 | 5.45 | 0.0246 | 0.0889 | 0.1851 | 0.0009 | 1.77 |
| 35 | 5.47 | 0.0275 | 0.1083 | 0.2287 | 0.0012 | 1.45 |
| 36 | 5.67 | 0.0354 | 0.1250 | 0.2591 | 0.0014 | 1.26 |
| 37 | 5.73 | 0.0155 | 0.0629 | 0.1339 | 0.0007 | 2.50 |
| 38 | 5.83 | 0.0325 | 0.1185 | 0.2469 | 0.0015 | 1.33 |
| 39 | 5.92 | 0.0287 | 0.1114 | 0.2352 | 0.0009 | 1.42 |
| 40 | 6.00 | 0.0277 | 0.0993 | 0.2078 | 0.0007 | 1.59 |
| 41 | 6.10 | 0.0243 | 0.0930 | 0.1971 | 0.0012 | 1.69 |
| 42 | 6.22 | 0.0398 | 0.1454 | 0.3046 | 0.0007 | 1.09 |
| 43 | 6.44 | 0.0400 | 0.1444 | 0.3024 | 0.0013 | 1.09 |
| 44 | 6.56 | 0.0368 | 0.1348 | 0.2820 | 0.0008 | 1.17 |
| 45 | 6.65 | 0.0315 | 0.1245 | 0.2653 | 0.0011 | 1.27 |
| 46 | 6.80 | 0.0213 | 0.0872 | 0.1878 | 0.0005 | 1.81 |
| 47 | 6.87 | 0.0220 | 0.0915 | 0.1996 | 0.0008 | 1.73 |
| 48 | 6.95 | 0.0484 | 0.1972 | 0.4222 | 0.0011 | 0.802 |
| 49 | 7.11 | 0.0330 | 0.1194 | 0.2510 | 0.0016 | 1.32 |
| 50 | 7.23 | 0.0365 | 0.1374 | 0.2917 | 0.0012 | 1.15 |
| 51 | 7.34 | 0.0284 | 0.1055 | 0.2230 | 0.0008 | 1.50 |
| 52 | 7.39 | 0.0285 | 0.1059 | 0.2237 | 0.0010 | 1.49 |
| 53 | 7.53 | 0.0350 | 0.1303 | 0.2767 | 0.0005 | 1.22 |
| 54 | 7.68 | 0.0437 | 0.1533 | 0.3209 | 0.0021 | 1.02 |
| 55 | 7.77 | 0.0420 | 0.1503 | 0.3165 | 0.0014 | 1.05 |
| 56 | 7.78 | 0.0261 | 0.1019 | 0.2176 | 0.0008 | 1.55 |
| 57 | 7.86 | 0.0476 | 0.1648 | 0.3436 | 0.0013 | 0.958 |
| 58 | 8.05 | 0.0615 | 0.2051 | 0.4280 | 0.0021 | 0.768 |
| 59 | 8.10 | 0.0383 | 0.1346 | 0.2824 | 0.0013 | 1.17 |
| 60 | 8.15 | 0.0389 | 0.1479 | 0.3166 | 0.0016 | 1.06 |
| 61 | 8.19 | 0.0622 | 0.2186 | 0.4575 | 0.0011 | 0.724 |
| 62 | 8.38 | 0.0693 | 0.2561 | 0.5420 | 0.0012 | 0.619 |
| 63 | 8.48 | 0.0737 | 0.2566 | 0.5381 | 0.0026 | 0.614 |
| 64 | 8.56 | 0.0649 | 0.2545 | 0.5518 | 0.0014 | 0.622 |
| 65 | 8.84 | 0.0566 | 0.2092 | 0.4488 | 0.0039 | 0.747 |
| 66 | 9.01 | 0.1111 | 0.3586 | 0.7475 | 0.0043 | 0.439 |
| 67 | 9.14 | 0.0588 | 0.2139 | 0.4623 | 0.0030 | 0.734 |
| 68 | 9.24 | 0.1022 | 0.3363 | 0.7054 | 0.0061 | 0.465 |
| 69 | 9.68 | 0.0752 | 0.2470 | 0.5204 | 0.0014 | 0.641 |
| 70 | 9.77 | 0.0531 | 0.1791 | 0.3820 | 0.0031 | 0.873 |
| 71 | 10.33 | 0.1116 | 0.3741 | 0.8257 | 0.0003 | 0.425 |
| 72 | 10.49 | 0.1342 | 0.3973 | 0.8290 | 0.0007 | 0.400 |
| 73 | 10.71 | 0.1162 | 0.3369 | 0.6921 | 0.0016 | 0.470 |
| 74 | 10.75 | 0.1427 | 0.4351 | 0.9107 | 0.0025 | 0.364 |
| 75 | 11.12 | 0.1368 | 0.4021 | 0.8388 | 0.0021 | 0.394 |
| 76 | 11.21 | 0.0829 | 0.2487 | 0.5219 | 0.0020 | 0.635 |
| 77 | 11.37 | 0.1157 | 0.3290 | 0.6778 | 0.0017 | 0.481 |
| 78 | 11.62 | 0.0911 | 0.2519 | 0.5249 | 0.0019 | 0.627 |
| 79 | 11.82 | 0.0747 | 0.2272 | 0.4878 | 0.0014 | 0.696 |
| 80 | 11.98 | 0.0681 | 0.1928 | 0.4056 | 0.0014 | 0.819 |
| 81 | 12.17 | 0.0564 | 0.1399 | 0.2816 | 0.0015 | 1.13 |
| 82 | 12.49 | 0.1081 | 0.2906 | 0.6030 | 0.0009 | 0.546 |
| 83 | 12.51 | 0.0741 | 0.1878 | 0.3853 | 0.0015 | 0.841 |
| 84 | 12.62 | 0.0766 | 0.1932 | 0.3882 | 0.0018 | 0.816 |
| 85 | 12.78 | 0.1466 | 0.3634 | 0.7275 | 0.0013 | 0.436 |
| 86 | 12.87 | 0.1033 | 0.2738 | 0.5602 | 0.0016 | 0.578 |
| 87 | 13.06 | 0.1165 | 0.2992 | 0.6119 | 0.0008 | 0.531 |
| 88 | 13.31 | 0.0774 | 0.1982 | 0.4091 | 0.0017 | 0.796 |
| 89 | 13.39 | 0.1471 | 0.3784 | 0.7766 | 0.0011 | 0.419 |
| 90 | 13.50 | 0.1021 | 0.2632 | 0.5330 | 0.0018 | 0.601 |
| 91 | 13.57 | 0.1420 | 0.3519 | 0.7023 | 0.0013 | 0.451 |
| 92 | 13.78 | 0.1437 | 0.3641 | 0.7532 | 0.0018 | 0.435 |
| 93 | 14.35 | 0.1002 | 0.2383 | 0.4810 | 0.0077 | 0.647 |
| 94 | 14.74 | 0.0853 | 0.1932 | 0.3862 | 0.0038 | 0.808 |
| 95 | 15.21 | 0.1777 | 0.4091 | 0.8106 | 0.0026 | 0.387 |
| 96 | 15.60 | 0.1786 | 0.3829 | 0.7453 | 0.0185 | 0.397 |
| 97 | 15.97 | 0.1451 | 0.3066 | 0.6018 | 0.0021 | 0.516 |
| 98 | 16.07 | 0.1379 | 0.2795 | 0.5403 | 0.0011 | 0.567 |
| 99 | 16.57 | 0.0805 | 0.1632 | 0.3216 | 0.0003 | 0.973 |
| 100 | 16.78 | 0.1173 | 0.2390 | 0.4713 | 0.0024 | 0.659 |
| 101 | 16.83 | 0.0665 | 0.1356 | 0.2699 | 0.0013 | 1.16 |
| 102 | 16.85 | 0.1183 | 0.2436 | 0.4887 | 0.0034 | 0.644 |
| 103 | 17.02 | 0.0788 | 0.1711 | 0.3495 | 0.0020 | 0.919 |
| 104 | 17.22 | 0.1193 | 0.2497 | 0.4976 | 0.0025 | 0.631 |
| 105 | 17.24 | 0.1338 | 0.2610 | 0.5058 | 0.0025 | 0.604 |
| 106 | 17.28 | 0.1341 | 0.2762 | 0.5483 | 0.0029 | 0.570 |
| 107 | 17.34 | 0.0963 | 0.2026 | 0.4037 | 0.0021 | 0.778 |
| 108 | 17.52 | 0.0877 | 0.1768 | 0.3462 | 0.0008 | 0.896 |
| 109 | 17.67 | 0.1764 | 0.3174 | 0.5995 | 0.0035 | 0.496 |
| 110 | 17.93 | 0.1864 | 0.3288 | 0.6165 | 0.0103 | 0.469 |
| 111 | 18.41 | 0.1050 | 0.2149 | 0.4371 | 0.0076 | 0.715 |
| 112 | 18.45 | 0.1057 | 0.2063 | 0.4098 | 0.0060 | 0.750 |
| 113 | 18.81 | 0.0982 | 0.1896 | 0.3759 | 0.0059 | 0.814 |
| 114 | 18.84 | 0.1035 | 0.2064 | 0.4181 | 0.0049 | 0.753 |
| 115 | 19.31 | 0.1124 | 0.2153 | 0.4265 | 0.0020 | 0.733 |
| 116 | 19.35 | 0.1366 | 0.2590 | 0.5061 | 0.0000 | 0.614 |
| 117 | 19.35 | 0.1426 | 0.2673 | 0.5186 | 0.0000 | 0.595 |
| 118 | 19.39 | 0.1270 | 0.2408 | 0.4668 | 0.0033 | 0.652 |
| 119 | 19.78 | 0.1991 | 0.3572 | 0.6696 | 0.0033 | 0.441 |
| 120 | 19.79 | 0.2337 | 0.4141 | 0.7725 | 0.0033 | 0.381 |
| 121 | 19.81 | 0.2283 | 0.3790 | 0.6931 | 0.0042 | 0.415 |
| 122 | 20.01 | 0.1813 | 0.3145 | 0.5824 | 0.0040 | 0.500 |
| 123 | 20.03 | 0.2100 | 0.3723 | 0.6978 | 0.0057 | 0.421 |
| 124 | 20.06 | 0.2997 | 0.4982 | 0.9130 | 0.0039 | 0.317 |
| 125 | 28.38 | 0.1435 | 0.2375 | 0.4256 | 0.0012 | 0.667 |
| 126 | 28.51 | 0.1663 | 0.2707 | 0.4831 | 0.0215 | 0.545 |
| 127 | 28.76 | 0.1128 | 0.1764 | 0.3096 | 0.0290 | 0.775 |
| 128 | 28.76 | 0.0879 | 0.1473 | 0.2645 | 0.0323 | 0.886 |
| 129 | 28.85 | 0.1310 | 0.1945 | 0.3344 | 0.0426 | 0.671 |
| 130 | 29.03 | 0.0869 | 0.1395 | 0.2470 | 0.0124 | 1.05 |
| 131 | 29.06 | 0.0573 | 0.0983 | 0.1788 | 0.0245 | 1.30 |
| 132 | 29.14 | 0.1615 | 0.2387 | 0.4094 | 0.0250 | 0.603 |
| 133 | 29.31 | 0.0669 | 0.1116 | 0.2001 | 0.0754 | 0.851 |
| 134 | 29.41 | 0.0868 | 0.1390 | 0.2457 | 0.0347 | 0.916 |
| 135 | 29.44 | 0.0843 | 0.1581 | 0.2935 | 0.0334 | 0.831 |
| 136 | 29.46 | 0.0947 | 0.1546 | 0.2751 | 0.0284 | 0.870 |
| 137 | 29.57 | 0.1129 | 0.1889 | 0.3384 | 0.0099 | 0.800 |
| 138 | 29.74 | 0.2769 | 0.3739 | 0.6153 | 0.0029 | 0.422 |
| 139 | 29.80 | 0.1705 | 0.2566 | 0.4422 | 0.0101 | 0.597 |
| 140 | 30.26 | 0.1234 | 0.2054 | 0.3638 | 0.0060 | 0.753 |
| 141 | 30.51 | 0.1085 | 0.1702 | 0.2946 | 0.0078 | 0.894 |
| 142 | 30.59 | 0.1080 | 0.1774 | 0.3119 | 0.0037 | 0.879 |
| 143 | 30.78 | 0.2360 | 0.3540 | 0.6019 | 0.0043 | 0.444 |
| 144 | 31.11 | 0.2235 | 0.3397 | 0.5784 | 0.0033 | 0.464 |
| 145 | 31.19 | 0.2438 | 0.4062 | 0.7106 | 0.0071 | 0.385 |
| 146 | 31.71 | 0.1105 | 0.1747 | 0.3007 | 0.0072 | 0.875 |
| 147 | 31.80 | 0.2080 | 0.3370 | 0.5868 | 0.0048 | 0.466 |
| 148 | 31.97 | 0.2654 | 0.3676 | 0.6034 | 0.0043 | 0.428 |
| 149 | 32.48 | 0.1417 | 0.2124 | 0.3579 | 0.0029 | 0.739 |
| 150 | 32.87 | 0.1767 | 0.2537 | 0.4193 | 0.0000 | 0.627 |
| 151 | 33.55 | 0.1366 | 0.2009 | 0.3347 | 0.0234 | 0.710 |
| 152 | 33.85 | 0.1772 | 0.2457 | 0.3981 | 0.0052 | 0.634 |
| 153 | 33.98 | 0.1422 | 0.1978 | 0.3208 | 0.0109 | 0.763 |
| 154 | 34.21 | 0.1010 | 0.1494 | 0.2477 | 0.0082 | 1.01 |
| 155 | 34.44 | 0.1287 | 0.1703 | 0.2700 | 0.0162 | 0.853 |
| 156 | 34.46 | 0.0847 | 0.1358 | 0.2313 | 0.0102 | 1.09 |

Over the whole mesh at 300 K, with the branches numbered by frequency and the means weighted by heat capacity:

| Branch | Mean THz | Heat capacity (kJ/(m³ K)) | Mean speed (km/s) | Mean width (THz) | Particle conductivity (mW/(m K)) |
| --- | --- | --- | --- | --- | --- |
| 1 | 1.58 | 23.4 | 1.441 | 0.0399 | 278.7 |
| 2 | 1.76 | 23.4 | 1.529 | 0.0401 | 392.2 |
| 3 | 1.97 | 23.3 | 1.370 | 0.0462 | 254.0 |
| 4 | 2.11 | 23.5 | 1.181 | 0.0506 | 106.7 |
| 5 | 2.24 | 23.5 | 0.814 | 0.0583 | 26.3 |
| 6 | 2.37 | 23.5 | 0.924 | 0.0595 | 28.0 |
| 7 | 2.51 | 23.4 | 0.866 | 0.0678 | 31.5 |
| 8 | 2.61 | 23.4 | 0.901 | 0.0574 | 45.7 |
| 9 | 2.74 | 23.4 | 0.748 | 0.0640 | 15.4 |
| 10 | 2.87 | 23.3 | 0.760 | 0.0575 | 20.4 |
| 11 | 3.04 | 23.3 | 0.991 | 0.0515 | 39.6 |
| 12 | 3.19 | 23.3 | 1.054 | 0.0474 | 36.2 |
| 13 | 3.34 | 23.2 | 0.877 | 0.0502 | 26.3 |
| 14 | 3.47 | 23.2 | 0.965 | 0.0532 | 28.3 |
| 15 | 3.59 | 23.1 | 0.786 | 0.0527 | 19.9 |
| 16 | 3.70 | 23.1 | 0.805 | 0.0589 | 16.4 |
| 17 | 3.83 | 23.0 | 0.777 | 0.0611 | 15.2 |
| 18 | 3.93 | 23.0 | 0.790 | 0.0651 | 13.9 |
| 19 | 4.05 | 22.9 | 0.829 | 0.0670 | 16.2 |
| 20 | 4.18 | 22.9 | 0.861 | 0.0766 | 15.1 |
| 21 | 4.28 | 22.9 | 0.818 | 0.0843 | 12.6 |
| 22 | 4.39 | 22.8 | 0.790 | 0.0976 | 9.7 |
| 23 | 4.51 | 22.8 | 0.765 | 0.0978 | 9.2 |
| 24 | 4.61 | 22.7 | 0.730 | 0.1025 | 9.2 |
| 25 | 4.72 | 22.7 | 0.747 | 0.1036 | 9.4 |
| 26 | 4.81 | 22.6 | 0.659 | 0.1024 | 6.4 |
| 27 | 4.92 | 22.6 | 0.751 | 0.1026 | 9.2 |
| 28 | 5.02 | 22.5 | 0.629 | 0.0990 | 5.9 |
| 29 | 5.12 | 22.5 | 0.797 | 0.0963 | 11.2 |
| 30 | 5.21 | 22.4 | 0.682 | 0.0966 | 7.4 |
| 31 | 5.31 | 22.4 | 0.672 | 0.0927 | 7.2 |
| 32 | 5.40 | 22.3 | 0.711 | 0.0923 | 7.9 |
| 33 | 5.49 | 22.3 | 0.611 | 0.0929 | 5.9 |
| 34 | 5.59 | 22.2 | 0.557 | 0.1006 | 4.6 |
| 35 | 5.66 | 22.2 | 0.542 | 0.1030 | 4.2 |
| 36 | 5.76 | 22.1 | 0.587 | 0.1077 | 5.2 |
| 37 | 5.85 | 22.1 | 0.594 | 0.1092 | 4.8 |
| 38 | 5.95 | 22.0 | 0.688 | 0.1103 | 6.4 |
| 39 | 6.07 | 22.0 | 0.625 | 0.1103 | 5.0 |
| 40 | 6.16 | 21.9 | 0.601 | 0.1089 | 5.1 |
| 41 | 6.25 | 21.9 | 0.563 | 0.1099 | 4.4 |
| 42 | 6.37 | 21.8 | 0.639 | 0.1161 | 5.5 |
| 43 | 6.46 | 21.8 | 0.649 | 0.1204 | 4.9 |
| 44 | 6.56 | 21.7 | 0.598 | 0.1170 | 4.7 |
| 45 | 6.67 | 21.6 | 0.612 | 0.1242 | 4.7 |
| 46 | 6.78 | 21.6 | 0.616 | 0.1359 | 4.0 |
| 47 | 6.88 | 21.5 | 0.561 | 0.1350 | 3.4 |
| 48 | 6.99 | 21.4 | 0.597 | 0.1313 | 4.3 |
| 49 | 7.11 | 21.4 | 0.577 | 0.1313 | 3.8 |
| 50 | 7.21 | 21.3 | 0.456 | 0.1301 | 2.5 |
| 51 | 7.30 | 21.2 | 0.602 | 0.1264 | 3.8 |
| 52 | 7.40 | 21.2 | 0.588 | 0.1270 | 3.6 |
| 53 | 7.50 | 21.1 | 0.505 | 0.1261 | 3.3 |
| 54 | 7.61 | 21.0 | 0.535 | 0.1410 | 3.1 |
| 55 | 7.70 | 21.0 | 0.555 | 0.1477 | 3.1 |
| 56 | 7.81 | 20.9 | 0.531 | 0.1471 | 2.8 |
| 57 | 7.90 | 20.8 | 0.491 | 0.1591 | 2.0 |
| 58 | 8.01 | 20.8 | 0.462 | 0.1776 | 1.6 |
| 59 | 8.09 | 20.7 | 0.424 | 0.1800 | 1.4 |
| 60 | 8.17 | 20.7 | 0.435 | 0.1890 | 1.3 |
| 61 | 8.25 | 20.6 | 0.424 | 0.1958 | 1.4 |
| 62 | 8.34 | 20.5 | 0.573 | 0.2017 | 2.1 |
| 63 | 8.46 | 20.4 | 0.563 | 0.2043 | 2.1 |
| 64 | 8.58 | 20.4 | 0.672 | 0.2269 | 2.6 |
| 65 | 8.81 | 20.2 | 0.708 | 0.2525 | 2.8 |
| 66 | 8.93 | 20.1 | 0.663 | 0.2708 | 2.4 |
| 67 | 9.12 | 20.0 | 0.765 | 0.2739 | 3.0 |
| 68 | 9.32 | 19.8 | 0.627 | 0.2963 | 1.9 |
| 69 | 9.50 | 19.7 | 0.827 | 0.2445 | 3.9 |
| 70 | 9.78 | 19.5 | 0.796 | 0.2178 | 3.6 |
| 71 | 10.38 | 19.0 | 0.324 | 0.4406 | 0.3 |
| 72 | 10.60 | 18.8 | 0.445 | 0.3778 | 0.7 |
| 73 | 10.77 | 18.7 | 0.375 | 0.3870 | 0.5 |
| 74 | 10.87 | 18.6 | 0.284 | 0.4234 | 0.2 |
| 75 | 11.12 | 18.4 | 0.258 | 0.3507 | 0.2 |
| 76 | 11.25 | 18.3 | 0.367 | 0.3214 | 0.6 |
| 77 | 11.43 | 18.1 | 0.626 | 0.2787 | 1.7 |
| 78 | 11.60 | 18.0 | 0.560 | 0.2532 | 1.5 |
| 79 | 11.83 | 17.8 | 0.464 | 0.2170 | 1.2 |
| 80 | 11.95 | 17.7 | 0.491 | 0.1829 | 1.5 |
| 81 | 12.12 | 17.5 | 0.510 | 0.1870 | 1.6 |
| 82 | 12.33 | 17.4 | 0.505 | 0.1810 | 1.5 |
| 83 | 12.47 | 17.2 | 0.441 | 0.1986 | 1.1 |
| 84 | 12.59 | 17.1 | 0.388 | 0.2342 | 0.7 |
| 85 | 12.70 | 17.0 | 0.481 | 0.2215 | 1.1 |
| 86 | 12.85 | 16.9 | 0.498 | 0.2498 | 1.0 |
| 87 | 13.01 | 16.8 | 0.524 | 0.2571 | 1.2 |
| 88 | 13.16 | 16.6 | 0.413 | 0.3222 | 0.6 |
| 89 | 13.29 | 16.5 | 0.485 | 0.3116 | 0.8 |
| 90 | 13.40 | 16.4 | 0.461 | 0.3036 | 0.7 |
| 91 | 13.51 | 16.3 | 0.438 | 0.3040 | 0.6 |
| 92 | 13.66 | 16.2 | 0.422 | 0.3211 | 0.5 |
| 93 | 14.31 | 15.6 | 0.309 | 0.2576 | 0.4 |
| 94 | 14.78 | 15.2 | 0.493 | 0.2075 | 1.1 |
| 95 | 15.30 | 14.8 | 0.374 | 0.4247 | 0.3 |
| 96 | 15.59 | 14.5 | 0.147 | 0.4222 | 0.0 |
| 97 | 15.75 | 14.4 | 0.512 | 0.3823 | 0.6 |
| 98 | 16.01 | 14.1 | 0.133 | 0.2786 | 0.1 |
| 99 | 16.61 | 13.6 | 0.226 | 0.1566 | 0.3 |
| 100 | 16.72 | 13.5 | 0.223 | 0.1939 | 0.2 |
| 101 | 16.82 | 13.4 | 0.255 | 0.2249 | 0.3 |
| 102 | 16.91 | 13.4 | 0.292 | 0.2261 | 0.4 |
| 103 | 17.07 | 13.2 | 0.386 | 0.2666 | 0.5 |
| 104 | 17.15 | 13.1 | 0.492 | 0.2774 | 0.7 |
| 105 | 17.27 | 13.0 | 0.482 | 0.2482 | 0.7 |
| 106 | 17.36 | 13.0 | 0.396 | 0.2486 | 0.5 |
| 107 | 17.45 | 12.9 | 0.429 | 0.2210 | 0.7 |
| 108 | 17.60 | 12.8 | 0.298 | 0.2355 | 0.3 |
| 109 | 17.72 | 12.7 | 0.275 | 0.2564 | 0.3 |
| 110 | 17.94 | 12.5 | 0.250 | 0.3279 | 0.2 |
| 111 | 18.28 | 12.2 | 0.453 | 0.2122 | 0.7 |
| 112 | 18.34 | 12.1 | 0.513 | 0.2148 | 0.9 |
| 113 | 18.57 | 11.9 | 0.404 | 0.2177 | 0.6 |
| 114 | 18.85 | 11.7 | 0.236 | 0.2137 | 0.2 |
| 115 | 19.05 | 11.5 | 0.348 | 0.2369 | 0.4 |
| 116 | 19.21 | 11.4 | 0.446 | 0.2553 | 0.6 |
| 117 | 19.50 | 11.2 | 0.518 | 0.2641 | 0.7 |
| 118 | 19.66 | 11.1 | 0.558 | 0.2696 | 0.8 |
| 119 | 19.88 | 10.9 | 0.359 | 0.3304 | 0.3 |
| 120 | 19.99 | 10.8 | 0.395 | 0.3801 | 0.3 |
| 121 | 20.10 | 10.7 | 0.433 | 0.4218 | 0.3 |
| 122 | 20.20 | 10.6 | 0.409 | 0.3792 | 0.3 |
| 123 | 20.27 | 10.6 | 0.447 | 0.3805 | 0.4 |
| 124 | 20.37 | 10.5 | 0.513 | 0.4132 | 0.5 |
| 125 | 28.43 | 5.3 | 0.240 | 0.2492 | 0.1 |
| 126 | 28.50 | 5.3 | 0.254 | 0.2852 | 0.2 |
| 127 | 28.68 | 5.2 | 0.286 | 0.2284 | 0.1 |
| 128 | 28.77 | 5.1 | 0.158 | 0.2235 | 0.0 |
| 129 | 28.83 | 5.1 | 0.171 | 0.2208 | 0.0 |
| 130 | 28.94 | 5.1 | 0.240 | 0.1695 | 0.1 |
| 131 | 29.09 | 5.0 | 0.232 | 0.1808 | 0.1 |
| 132 | 29.19 | 5.0 | 0.232 | 0.1971 | 0.1 |
| 133 | 29.30 | 4.9 | 0.121 | 0.2086 | 0.0 |
| 134 | 29.35 | 4.9 | 0.125 | 0.1908 | 0.0 |
| 135 | 29.43 | 4.8 | 0.146 | 0.2070 | 0.0 |
| 136 | 29.49 | 4.8 | 0.303 | 0.1944 | 0.2 |
| 137 | 29.58 | 4.8 | 0.368 | 0.2133 | 0.2 |
| 138 | 29.82 | 4.7 | 0.517 | 0.2025 | 0.5 |
| 139 | 29.98 | 4.6 | 0.596 | 0.2403 | 0.5 |
| 140 | 30.22 | 4.5 | 0.712 | 0.2155 | 1.0 |
| 141 | 30.47 | 4.4 | 0.650 | 0.2508 | 0.6 |
| 142 | 30.67 | 4.3 | 0.597 | 0.2826 | 0.4 |
| 143 | 31.04 | 4.1 | 0.778 | 0.3321 | 0.5 |
| 144 | 31.27 | 4.1 | 0.539 | 0.3546 | 0.2 |
| 145 | 31.48 | 4.0 | 0.822 | 0.3541 | 0.5 |
| 146 | 31.75 | 3.9 | 0.424 | 0.2680 | 0.2 |
| 147 | 31.94 | 3.8 | 0.708 | 0.2689 | 0.5 |
| 148 | 32.17 | 3.7 | 1.062 | 0.2912 | 1.0 |
| 149 | 32.42 | 3.6 | 0.850 | 0.2285 | 0.8 |
| 150 | 33.24 | 3.3 | 0.696 | 0.2020 | 0.6 |
| 151 | 33.52 | 3.2 | 0.630 | 0.2383 | 0.4 |
| 152 | 33.71 | 3.2 | 0.691 | 0.2261 | 0.4 |
| 153 | 33.95 | 3.1 | 0.777 | 0.2065 | 0.6 |
| 154 | 34.25 | 3.0 | 0.998 | 0.1865 | 1.0 |
| 155 | 34.56 | 2.9 | 1.038 | 0.1849 | 1.1 |
| 156 | 35.06 | 2.8 | 1.468 | 0.1667 | 2.3 |

The heat capacity comes to 2.46 MJ/(m³ K), and the last column to 1.72 W/(m K). The mean mode moves at 0.61 km/s and has a width of 0.18 THz, against a mean spacing between branches of 35.66/156 = 0.23 THz. Weighted by the particle conductivity, the median speed is 2.51 km/s, the median lifetime 7.0 ps and the median mean free path 21 nm.

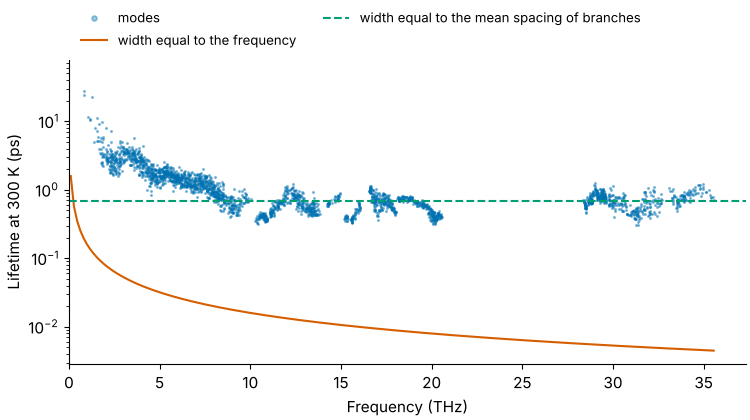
The lifetimes at 300 K of 2,500 modes of S29, picked at random from the mesh's distinct wave vectors. Modes below the dashed line overlap their neighbours, as do some above it where branches crowd. Below the solid line a mode would hardly oscillate, and none of those drawn lies there.

#### The conductivity

Conductivities are in W/(m K). x, y and z are the Cartesian axes in which the conventional cell's unit vectors are a = (1.000, −0.002, 0.001), b = (−0.210, 0.978, 0.000), c = (−0.011, −0.188, 0.982).

| T (K) | xx | yy | zz | yz | xz | xy | Mean as particles | Mean between branches | Mean in total | Width ÷ frequency, capped at 100%, mean by heat capacity |
| --- | --- | --- | --- | --- | --- | --- | --- | --- | --- | --- |
| 50 | 19.463 | 19.594 | 15.059 | −4.920 | −1.174 | 6.897 | 18.009 | 0.030 | 18.039 | 0.2% |
| 100 | 6.838 | 6.972 | 5.294 | −1.533 | −0.549 | 2.317 | 6.198 | 0.170 | 6.368 | 0.5% |
| 150 | 4.236 | 4.425 | 3.373 | −0.904 | −0.383 | 1.391 | 3.706 | 0.305 | 4.011 | 0.9% |
| 200 | 3.182 | 3.395 | 2.611 | −0.662 | −0.309 | 1.019 | 2.655 | 0.408 | 3.063 | 1.3% |
| 300 | 2.284 | 2.527 | 1.979 | −0.454 | −0.244 | 0.697 | 1.716 | 0.548 | 2.263 | 1.9% |
| 400 | 1.893 | 2.155 | 1.714 | −0.356 | −0.215 | 0.551 | 1.282 | 0.639 | 1.921 | 2.5% |
| 500 | 1.676 | 1.949 | 1.569 | −0.298 | −0.199 | 0.466 | 1.029 | 0.702 | 1.731 | 3.1% |
| 600 | 1.537 | 1.815 | 1.477 | −0.259 | −0.187 | 0.411 | 0.862 | 0.748 | 1.610 | 3.7% |
| 750 | 1.402 | 1.682 | 1.386 | −0.218 | −0.175 | 0.355 | 0.693 | 0.797 | 1.490 | 4.5% |
| 900 | 1.315 | 1.592 | 1.326 | −0.189 | −0.166 | 0.318 | 0.580 | 0.831 | 1.411 | 5.4% |

At 300 K the principal values are 1.63, 1.85 and 3.31, and the terms between branches give 24% of the mean. From 300 to 600 K the mean goes as T to the power −0.49, where particles with a classical heat capacity would give −1. The value at 50 K hangs on few modes, and is the least sure.

With the heat capacity C, the mean conductivity gives the diffusivity κ/C, which sets how fast a change of temperature spreads, and the effusivity √(κC), which sets how much heat a surface takes up.

| T (K) | κ (W/(m K)) | C (MJ/(m³ K)) | Diffusivity (mm²/s) | Effusivity (W √s/(m² K)) |
| --- | --- | --- | --- | --- |
| 100 | 6.37 | 1.01 | 6.32 | 2530 |
| 300 | 2.26 | 2.46 | 0.918 | 2360 |
| 600 | 1.61 | 3.22 | 0.499 | 2280 |

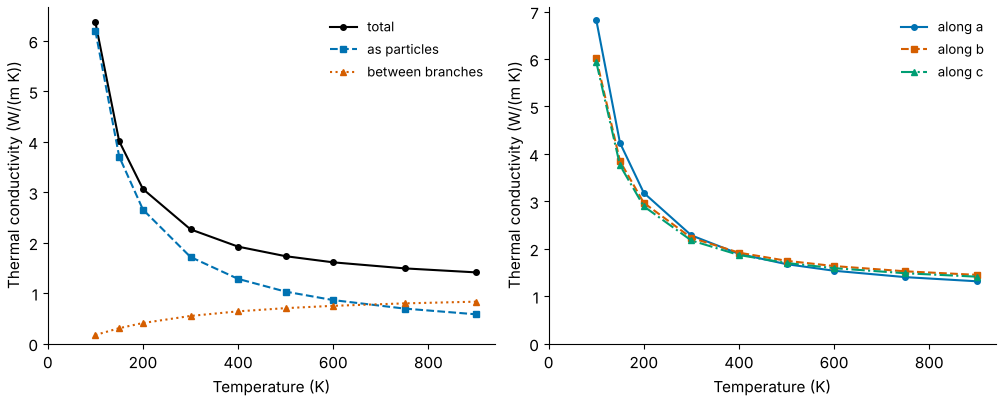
The lattice's thermal conductivity of S29, from the first run (on a mesh, with Lorentzian lines), as the mean over directions with its two parts (left), and in total along the conventional cell's axes (right).

#### Which phonons carry it

| Frequency (THz) | Particle conductivity at 300 K (mW/(m K)) |
| --- | --- |
| 0.00 to 1.78 | 904.3 |
| 1.78 to 3.56 | 427.4 |
| 3.56 to 5.35 | 191.7 |
| 5.35 to 7.13 | 88.1 |
| 7.13 to 8.91 | 41.2 |
| 8.91 to 10.69 | 15.3 |
| 10.69 to 12.47 | 11.1 |
| 12.47 to 14.25 | 7.8 |
| 14.25 to 16.04 | 2.5 |
| 16.04 to 17.82 | 4.9 |
| 17.82 to 19.60 | 4.4 |
| 19.60 to 21.38 | 2.7 |
| 21.38 to 23.16 | 0.0 |
| 23.16 to 24.94 | 0.0 |
| 24.94 to 26.73 | 0.0 |
| 26.73 to 28.51 | 0.2 |
| 28.51 to 30.29 | 3.0 |
| 30.29 to 32.07 | 3.2 |
| 32.07 to 33.85 | 2.8 |
| 33.85 to 35.63 | 5.0 |

| Mean free path up to (nm) | Share of the particle conductivity |
| --- | --- |
| 0.24 | 0.5% |
| 0.48 | 2.3% |
| 0.96 | 6.8% |
| 1.9 | 15.8% |
| 3.9 | 27.0% |
| 7.7 | 38.2% |
| 15 | 44.1% |
| 31 | 57.5% |
| 62 | 76.9% |

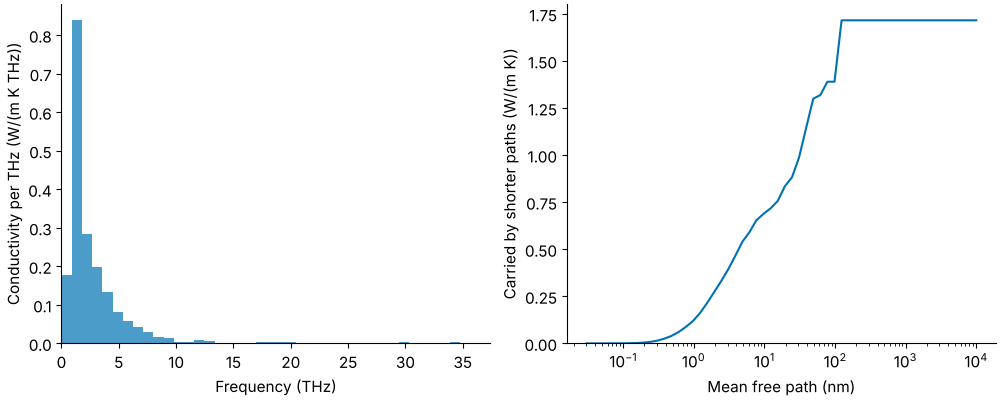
Which phonons of S29 carry the particle part of the conductivity at 300 K, by frequency (left) and accumulated over mean free path (right). Half of it comes from under 1.7 THz, and half from paths shorter than 21 nm.

Walls a distance L apart add a rate of about v/L to each mode. This is the mean conductivity with them, taking the terms between branches as unchanged, beside that of an isotopically pure crystal.

| T (K) | Large crystal | L = 10 nm | L = 30 nm | L = 100 nm | L = 1,000 nm | No isotopes |
| --- | --- | --- | --- | --- | --- | --- |
| 100 | 6.37 | 1.30 | 2.14 | 3.33 | 5.50 | 6.48 |
| 300 | 2.26 | 1.29 | 1.58 | 1.89 | 2.20 | 2.27 |
| 600 | 1.61 | 1.24 | 1.38 | 1.50 | 1.60 | 1.61 |

#### Convergence

At 300 K, as means over directions in W/(m K):

| Run | Wave vectors | Range of the constants (Å) | As particles | Between branches | Total |
| --- | --- | --- | --- | --- | --- |
| Main | 105 | 4.94 | 1.716 | 0.548 | 2.263 |
| Coarser mesh | 30 | 4.94 | 1.173 | 0.592 | 1.764 |
| Coarser mesh and shorter range | 30 | 4.05 | 1.023 | 0.604 | 1.627 |

The runs' differences give an error bar on the mean at 300 K. Where the finer mesh gives more, what a mesh misses is taken to go as its spacing.

| Source | Arithmetic | Change (W/(m K)) |
| --- | --- | --- |
| Mesh, carried on to an endless one | (2.263 − 1.764)/(∛(105/30) − 1) | 0.963 |
| Range of the constants | 1.627 − 1.764 | −0.137 |

The root of the sum of their squares is 0.973 W/(m K).

A finite mesh misses the longest sound waves, and relaxation times treat collisions that keep the crystal momentum as if they resisted the flow. Both tend to make the value too low, and leaving out four-phonon scattering and defects makes it too high.

### The polymorph's values

At 300 K the mean is 2.3 ± 1.0 W/(m K). That bar is the mean's alone, and covers the mesh and the range of the third-order constants, but those constants weren't tested against DFT for S29. It doesn't cover the harmonic supercell's size, four-phonon scattering, the shift of frequencies with temperature or defects, which may matter more.

At 300 K S29 conducts 2.28, 2.23 and 2.17 W/(m K) along its conventional axes a, b and c. Half of its particle part comes from mean free paths under 21 nm, and grains of 30 nm would bring the mean down to 1.58 W/(m K).

In S29 a coarser mesh changes the value at 300 K by −22%, so it isn't converged to better than that. The potential has no spins, so magnetic order, its heat capacity and its coupling to the lattice are left out. No separate long-range electric term is added to the phonons, so the splitting of longitudinal from transverse optical modes is missing at Γ and rough near it. The values are for a perfect crystal, and assume that the phase survives at each temperature.



## Inelastic neutron scattering of polymorph S29

The phonons here are calculated in the learned interatomic potential that was used for the structure search.

A neutron that creates a phonon loses that phonon's energy, so the scattering at each momentum transfer Q maps the spectrum. For one mode of angular frequency ω and eigenvector e, the strength is |Σ b·exp(−Q·U·Q/2)·(Q·e)/√m|²·(n + 1)·ħ/(2ω). Σ runs over the primitive cell's N atoms, b is the natural element's coherent scattering length in pymatgen's table, U the atom's mean square displacement, m its mass and n the mode's occupation. The dynamical matrix is taken at Q with the atoms' positions in its phases, so e already holds the phase factor through which the atoms interfere. S(Q, E) is the sum of the strengths in an energy bin, averaged over the directions of Q, and divided by N and by the bin's width. Modes under 0.1 THz are left out.

### Polymorph S29

The phonons are the learned potential's, from a supercell of 3380 atoms. In each of 40 shells of Q, 0.25 1/Å thick, 100 vectors were drawn at random. The table gives S(Q, E) in thousandths of fm² per meV and atom, averaged over ranges of Q in 1/Å. Empty rows are skipped. Below the optical modes the scattering comes from few of the vectors, and is the least sure. Warming fills the low modes, but its thermal factor also weakens every one-phonon line, so the warm spectrum can lie under the cold one at high energies.

| Energy (meV) | 20 K, Q 0 to 2 | 20 K, Q 2 to 4 | 20 K, Q 4 to 6 | 20 K, Q 6 to 8 | 20 K, Q 8 to 10 | 300 K, Q 2 to 10 |
| --- | --- | --- | --- | --- | --- | --- |
| 0.0 to 2.6 | 0.1 | 0.7 | 3.1 | 6.0 | 4.1 | 24.5 |
| 2.6 to 5.2 | 0.2 | 2.9 | 9.2 | 18.4 | 45.2 | 86.6 |
| 5.2 to 7.8 | 1.2 | 12.0 | 30.3 | 67.4 | 103.2 | 162.1 |
| 7.8 to 10.4 | 2.9 | 25.9 | 68.3 | 122.4 | 188.1 | 233.9 |
| 10.4 to 13.0 | 2.5 | 21.8 | 57.3 | 104.9 | 161.4 | 168.8 |
| 13.0 to 15.6 | 2.2 | 19.3 | 50.5 | 95.6 | 147.4 | 134.9 |
| 15.6 to 18.2 | 2.1 | 18.6 | 53.4 | 94.7 | 138.6 | 119.2 |
| 18.2 to 20.8 | 1.9 | 19.3 | 53.4 | 91.2 | 139.9 | 107.4 |
| 20.8 to 23.4 | 2.1 | 20.7 | 54.6 | 95.9 | 143.4 | 102.4 |
| 23.4 to 26.0 | 1.8 | 17.1 | 49.0 | 83.2 | 123.8 | 84.1 |
| 26.0 to 28.6 | 1.6 | 16.3 | 43.9 | 79.1 | 115.2 | 74.0 |
| 28.6 to 31.2 | 1.7 | 15.2 | 40.4 | 70.3 | 112.7 | 66.3 |
| 31.2 to 33.8 | 2.2 | 15.5 | 42.0 | 72.2 | 112.1 | 64.8 |
| 33.8 to 36.4 | 1.4 | 10.7 | 28.0 | 48.9 | 74.6 | 42.2 |
| 36.4 to 39.0 | 1.0 | 5.8 | 16.7 | 27.4 | 45.0 | 23.8 |
| 39.0 to 41.6 | 0.6 | 3.1 | 8.0 | 12.8 | 22.1 | 11.3 |
| 41.6 to 44.2 | 0.4 | 3.6 | 9.8 | 14.8 | 24.8 | 12.8 |
| 44.2 to 46.8 | 0.9 | 6.6 | 20.8 | 29.3 | 50.8 | 25.5 |
| 46.8 to 49.4 | 0.7 | 5.5 | 15.6 | 25.3 | 42.0 | 20.4 |
| 49.4 to 52.0 | 0.9 | 6.5 | 19.7 | 32.0 | 50.1 | 24.2 |
| 52.0 to 54.6 | 1.1 | 6.7 | 18.0 | 31.0 | 51.0 | 23.9 |
| 54.6 to 57.2 | 1.2 | 6.2 | 17.3 | 28.9 | 48.0 | 22.3 |
| 57.2 to 59.8 | 0.2 | 1.3 | 4.0 | 6.9 | 11.3 | 4.8 |
| 59.8 to 62.4 | 0.3 | 1.3 | 4.2 | 7.4 | 10.3 | 4.7 |
| 62.4 to 65.0 | 0.5 | 3.1 | 10.1 | 15.3 | 23.6 | 11.2 |
| 65.0 to 67.6 | 0.3 | 1.7 | 5.6 | 9.8 | 15.1 | 6.8 |
| 67.6 to 70.2 | 0.6 | 3.5 | 13.4 | 21.8 | 36.9 | 15.9 |
| 70.2 to 72.8 | 1.1 | 6.0 | 18.5 | 29.4 | 50.7 | 21.8 |
| 72.8 to 75.4 | 0.6 | 3.2 | 9.9 | 16.5 | 26.2 | 11.5 |
| 75.4 to 78.0 | 0.6 | 3.1 | 9.3 | 15.2 | 25.7 | 11.2 |
| 78.0 to 80.6 | 0.6 | 2.8 | 9.5 | 15.0 | 25.9 | 11.2 |
| 80.6 to 83.2 | 0.8 | 3.8 | 12.5 | 20.2 | 34.3 | 14.8 |
| 83.2 to 85.8 | 0.6 | 2.8 | 8.9 | 14.0 | 24.3 | 10.4 |
| 117.0 to 119.6 | 0.8 | 4.3 | 9.7 | 20.5 | 26.8 | 12.7 |
| 119.6 to 122.2 | 1.4 | 4.8 | 12.3 | 26.4 | 36.2 | 16.3 |
| 122.2 to 124.8 | 0.4 | 2.4 | 4.1 | 10.6 | 13.4 | 6.3 |
| 124.8 to 127.4 | 0.2 | 2.2 | 3.5 | 9.6 | 11.1 | 5.5 |
| 127.4 to 130.0 | 0.2 | 1.8 | 2.6 | 6.9 | 8.6 | 4.1 |
| 130.0 to 132.6 | 0.2 | 2.1 | 3.5 | 9.4 | 10.3 | 5.2 |
| 132.6 to 135.2 | 0.1 | 1.4 | 1.8 | 5.4 | 6.2 | 3.0 |
| 135.2 to 137.8 | 0.1 | 0.6 | 0.9 | 2.1 | 2.3 | 1.2 |
| 137.8 to 140.4 | 0.2 | 2.3 | 3.0 | 8.7 | 8.8 | 4.6 |
| 140.4 to 143.0 | 0.2 | 1.6 | 2.3 | 5.6 | 7.0 | 3.3 |
| 143.0 to 145.6 | 0.1 | 0.8 | 1.0 | 2.6 | 2.9 | 1.5 |
| 145.6 to 148.2 | 0.0 | 0.4 | 0.4 | 0.9 | 1.3 | 0.6 |

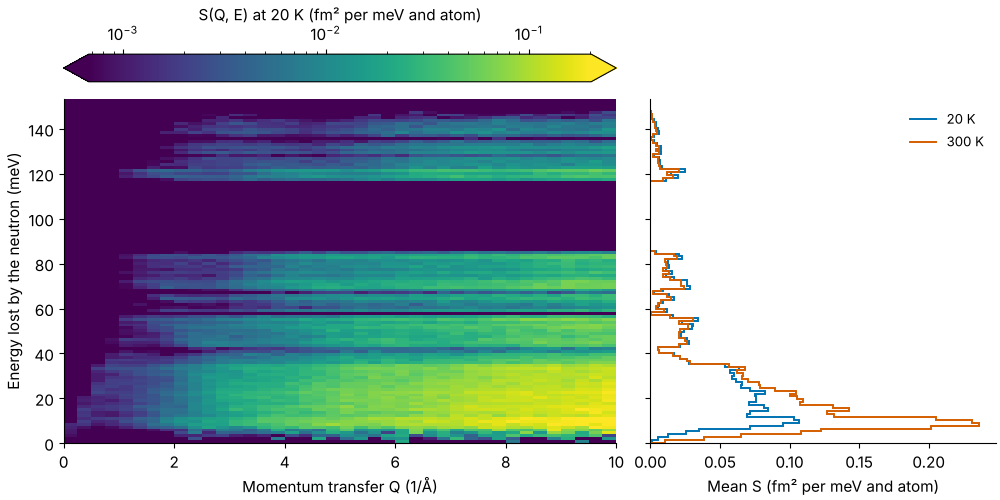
The coherent one-phonon scattering by a powder of S29 at 20 K (left, on a logarithmic scale), and its mean over Q from 2 to 10 1/Å at two temperatures (right). The speckle comes from sampling 100 vectors in each shell of Q.

These are the peaks of the mean spectrum at 20 K. A peak is a bin, 1.30 meV wide, that stands over three combined standard errors above the dip between it and any higher one. The search starts after the first bin that lies wholly above 0.1 THz, and at most the ten highest are listed.

| Energy (meV) | THz | S (fm² per meV and atom) | Standard error of S over ten batches of directions |
| --- | --- | --- | --- |
| 9.7 | 2.36 | 0.1068 | ±0.0025 |
| 14.9 | 3.61 | 0.0848 | ±0.0025 |
| 22.7 | 5.50 | 0.0821 | ±0.0009 |
| 33.1 | 8.01 | 0.0639 | ±0.0014 |
| 44.8 | 10.84 | 0.0275 | ±0.0008 |
| 52.6 | 12.73 | 0.0304 | ±0.0006 |
| 55.2 | 13.36 | 0.0341 | ±0.0007 |
| 69.5 | 16.81 | 0.0285 | ±0.0004 |
| 82.5 | 19.96 | 0.0229 | ±0.0003 |
| 121.5 | 29.38 | 0.0251 | ±0.0003 |

### Limits

The bars cover the sampling alone. Incoherent scattering, absorption, scattering by several phonons and the modes' widths are left out, as is which Q and E an instrument can reach. No separate long-range electric term is added to the phonons, so the splitting of longitudinal from transverse optical modes is missing at Γ and rough near it. The potential has no spins, and magnetic scattering is left out.

## Powder patterns and thermal motion of polymorph S29

DFT here is VASP in r²SCAN+rVV10.

The phonons here are calculated in the learned interatomic potential that was used for the structure search.

A powder pattern is how a laboratory would recognise the phase. The lines' places follow from the cell by Bragg's law, λ = 2d sin θ, and their strengths from the structure factor F = Σ f·exp(−2π² g·U·g)·exp(2πi g·r), summed over the atoms. Here g is the reciprocal vector of length 1/d, r an atom's place, U its tensor of mean square displacements, and f its scattering strength. For X-rays f starts at the atomic number and falls with sin θ/λ, and for neutrons it's a fixed length, which doesn't grow with the atomic number. Both come from standard tables for neutral, natural atoms. The wavelength is set to λ = 1.5406 Å (copper Kα₁) throughout.

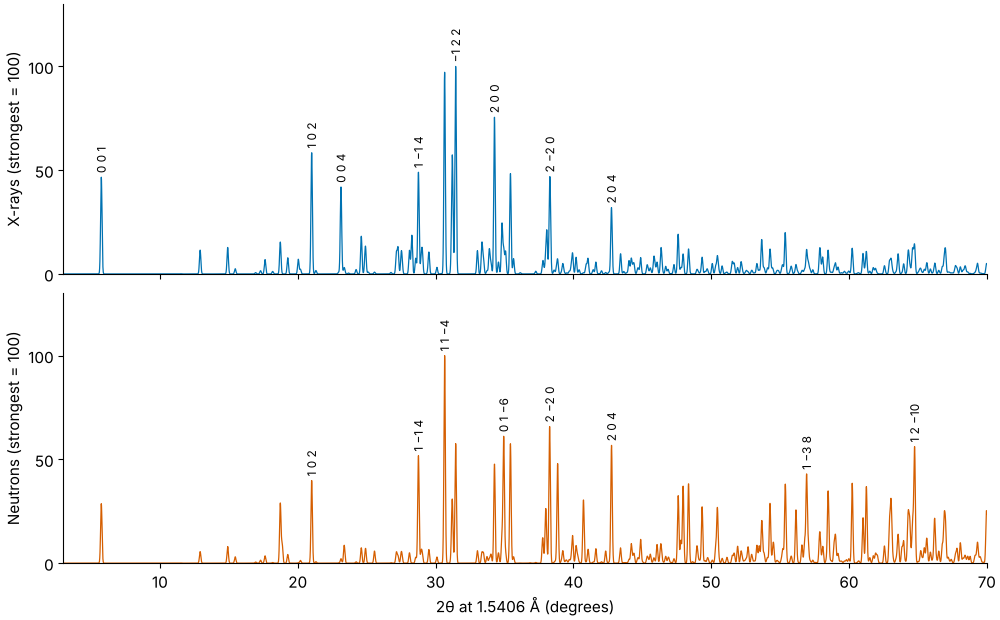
The calculated powder pattern of S29, for X-rays (top) and neutrons (bottom). Lines are given a full width of 0.12°, and some strong peaks are labelled, in the conventional cell of S29, by the reflection that adds the most at their top.

### Polymorph S29

DFT's static cell, in P-1, has a = 5.335, b = 7.225 and c = 15.594 Å, with α = 100.4°, β = 90.7° and γ = 102.1°. The thermal strain comes from the learned potential's phonons in twelve strained cells. To first order it is the elastic compliance times Σ E·γ/V, where E is a mode's energy with its zero-point part, γ its Grüneisen tensor and V the volume. At 300 K that gives 0.39%, 0.40% and 0.33% along a, b and c. The cell then has a = 5.356, b = 7.254 and c = 15.646 Å, with α = 100.5°, β = 90.5° and γ = 102.2°, which is 1.0% larger in volume. The fractional coordinates are left as DFT's.

#### Thermal motion

An atom of mass m has U = Σ E·e·e*/(m·ω²), averaged over the mesh's wave vectors and summed over the branches, where E is a mode's energy with its zero-point part and e the atom's part of its eigenvector. These come from the learned potential's harmonic phonons, on a mesh of 10×8×4. A finite mesh misses a little of the longest waves' motion. At 300 K the distinct sites have the following, in Å², with B = 8π²U for the mean.

| Element and Wyckoff letter | x | y | z | Least U | Middle | Greatest | Mean U | B |
| --- | --- | --- | --- | --- | --- | --- | --- | --- |
| O i | 0.0936 | 0.7549 | 0.4422 | 0.0039 | 0.0066 | 0.0128 | 0.0078 | 0.61 |
| O i | 0.9392 | 0.2644 | 0.0669 | 0.0041 | 0.0072 | 0.0128 | 0.0081 | 0.64 |
| O i | 0.8247 | 0.6806 | 0.2562 | 0.0053 | 0.0076 | 0.0118 | 0.0082 | 0.65 |
| O i | 0.1988 | 0.3858 | 0.2607 | 0.0048 | 0.0076 | 0.0124 | 0.0083 | 0.66 |
| O i | 0.3647 | 0.5033 | 0.0776 | 0.0053 | 0.0092 | 0.0098 | 0.0081 | 0.64 |
| O i | 0.0986 | 0.3754 | 0.4333 | 0.0045 | 0.0056 | 0.0078 | 0.0060 | 0.47 |
| O i | 0.8832 | 0.6646 | 0.0668 | 0.0047 | 0.0063 | 0.0129 | 0.0080 | 0.63 |
| O i | 0.6605 | 0.5125 | 0.4190 | 0.0045 | 0.0071 | 0.0103 | 0.0073 | 0.58 |
| O i | 0.5932 | 0.2896 | 0.1956 | 0.0041 | 0.0067 | 0.0110 | 0.0073 | 0.57 |
| O i | 0.4249 | 0.7821 | 0.3183 | 0.0039 | 0.0067 | 0.0127 | 0.0078 | 0.61 |
| O i | 0.3462 | 0.1490 | 0.0176 | 0.0066 | 0.0089 | 0.0133 | 0.0096 | 0.76 |
| O i | 0.6852 | 0.8478 | 0.5002 | 0.0050 | 0.0076 | 0.0122 | 0.0083 | 0.65 |
| O i | 0.8593 | 0.0174 | 0.3408 | 0.0047 | 0.0070 | 0.0101 | 0.0073 | 0.57 |
| O i | 0.6212 | 0.9143 | 0.1929 | 0.0046 | 0.0063 | 0.0088 | 0.0066 | 0.52 |
| O i | 0.4224 | 0.1611 | 0.3252 | 0.0045 | 0.0055 | 0.0078 | 0.0059 | 0.47 |
| O i | 0.1629 | 0.0509 | 0.1812 | 0.0048 | 0.0060 | 0.0090 | 0.0066 | 0.52 |
| P i | 0.2042 | 0.3135 | 0.0257 | 0.0038 | 0.0050 | 0.0063 | 0.0050 | 0.40 |
| P i | 0.8282 | 0.6867 | 0.4803 | 0.0038 | 0.0041 | 0.0053 | 0.0044 | 0.35 |
| P i | 0.6879 | 0.8458 | 0.2776 | 0.0038 | 0.0045 | 0.0052 | 0.0045 | 0.35 |
| P i | 0.3394 | 0.2230 | 0.2406 | 0.0039 | 0.0044 | 0.0045 | 0.0043 | 0.34 |
| Ca i | 0.3115 | 0.8336 | 0.0747 | 0.0056 | 0.0061 | 0.0114 | 0.0077 | 0.61 |
| Cu i | 0.2793 | 0.5679 | 0.3716 | 0.0041 | 0.0057 | 0.0164 | 0.0087 | 0.69 |
| Cu i | 0.2403 | 0.9699 | 0.3881 | 0.0042 | 0.0060 | 0.0155 | 0.0085 | 0.68 |
| Cu i | 0.7599 | 0.2651 | 0.3807 | 0.0042 | 0.0056 | 0.0098 | 0.0065 | 0.52 |
| Cu i | 0.8429 | 0.1287 | 0.1592 | 0.0040 | 0.0056 | 0.0147 | 0.0081 | 0.64 |
| Cu i | 0.6967 | 0.5144 | 0.1423 | 0.0042 | 0.0063 | 0.0173 | 0.0093 | 0.73 |

| T (K) | Mean U of O | Mean U of P | Mean U of Ca | Mean U of Cu |
| --- | --- | --- | --- | --- |
| 0 | 0.0031 | 0.0015 | 0.0024 | 0.0019 |
| 100 | 0.0039 | 0.0021 | 0.0033 | 0.0032 |
| 200 | 0.0056 | 0.0033 | 0.0054 | 0.0057 |
| 300 | 0.0076 | 0.0046 | 0.0077 | 0.0082 |
| 400 | 0.0097 | 0.0059 | 0.0101 | 0.0109 |
| 600 | 0.0140 | 0.0086 | 0.0149 | 0.0162 |
| 900 | 0.0207 | 0.0127 | 0.0222 | 0.0242 |

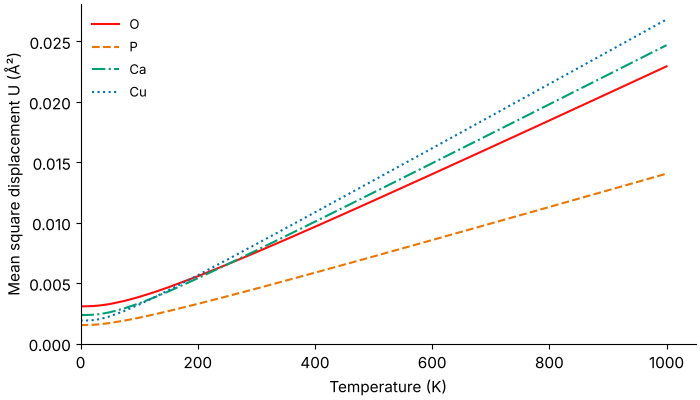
The harmonic mean square displacement along one direction in S29, averaged over directions and over each element's atoms. What remains at 0 K is zero-point motion.

#### The strongest X-ray line, worked through

For −1 2 2, d = 2.8415 Å, so 2θ = 31.46° and sin θ/λ = 0.1760 per Å. Each element's sum is over its atoms in the calculated cell of 52, and holds their phases and thermal factors.

| Element | f (electrons) | Sum, real part | Imaginary part |
| --- | --- | --- | --- |
| O | 6.03 | 0.027 | 0.000 |
| P | 10.92 | −7.450 | 0.000 |
| Ca | 14.97 | −1.964 | 0.000 |
| Cu | 24.41 | −7.114 | 0.000 |

Adding f times each sum gives |F| = 284.2 electrons. The line's strength is |F|² times the number of equivalent reflections, 2, times the Lorentz and polarisation factor (1 + cos²2θ)/(sin²θ·cos θ) = 24.4. Neutrons have the same form without the factor 1 + cos²2θ.

#### Lines

From 2θ = 3.1° to 70°, 278 distinct reflections reach 1% of the strongest for X-rays or for neutrons. These are the 150 strongest. Reflections that overlap are listed apart.

| h k l | d (Å) | 2θ (°) | Equivalents | X-ray F (electrons) | X-ray strength (strongest = 100) | Neutron F (fm) | Neutron strength (strongest = 100) |
| --- | --- | --- | --- | --- | --- | --- | --- |
| 0 0 1 | 15.3631 | 5.75 | 2 | 34.1 | 46.6 | 13.6 | 28.7 |
| 0 1 −1 | 6.8465 | 12.92 | 2 | 38.2 | 11.5 | 13.4 | 5.6 |
| 0 1 1 | 5.9333 | 14.92 | 2 | 46.6 | 12.7 | 18.5 | 8.0 |
| 1 0 −1 | 5.0270 | 17.63 | 2 | 40.7 | 6.9 | 14.5 | 3.5 |
| 0 1 2 | 4.7324 | 18.74 | 2 | 64.6 | 15.4 | 43.9 | 28.7 |
| 1 −1 0 | 4.6989 | 18.87 | 2 | 3.3 | 0.0 | 25.0 | 9.2 |
| 1 −1 1 | 4.6009 | 19.28 | 2 | 47.4 | 7.8 | 17.2 | 4.2 |
| 1 0 −2 | 4.4267 | 20.04 | 2 | 46.9 | 7.1 | 3.4 | 0.2 |
| 1 0 2 | 4.2245 | 21.01 | 2 | 141.9 | 58.4 | 57.8 | 39.8 |
| 0 0 4 | 3.8408 | 23.14 | 2 | 132.8 | 41.9 | 14.7 | 2.2 |
| 1 1 0 | 3.8029 | 23.37 | 2 | 33.0 | 2.5 | 29.5 | 8.5 |
| 1 −1 3 | 3.6140 | 24.61 | 2 | 86.0 | 15.4 | 27.0 | 6.4 |
| 1 1 1 | 3.5767 | 24.87 | 2 | 40.9 | 3.4 | 6.7 | 0.4 |
| 1 0 3 | 3.5699 | 24.92 | 2 | 73.8 | 11.1 | 28.3 | 6.9 |
| 0 2 0 | 3.4809 | 25.57 | 2 | 21.4 | 0.9 | 26.7 | 5.8 |
| 1 1 −3 | 3.2806 | 27.16 | 2 | 76.3 | 9.9 | 26.7 | 5.2 |
| 1 −2 1 | 3.2673 | 27.27 | 2 | 79.1 | 10.5 | 20.7 | 3.1 |
| 1 −2 0 | 3.2400 | 27.51 | 2 | 69.7 | 8.0 | 23.9 | 4.1 |
| 1 1 2 | 3.2331 | 27.57 | 2 | 56.1 | 5.2 | 19.0 | 2.6 |
| 1 0 −4 | 3.1722 | 28.11 | 2 | 80.3 | 10.2 | 26.5 | 4.8 |
| 1 −2 2 | 3.1534 | 28.28 | 2 | 109.5 | 18.6 | 3.5 | 0.1 |
| 0 1 4 | 3.1225 | 28.56 | 2 | 70.4 | 7.5 | 20.6 | 2.8 |
| 1 −1 4 | 3.1018 | 28.76 | 2 | 180.7 | 49.0 | 89.0 | 51.8 |
| −1 2 1 | 3.0814 | 28.95 | 2 | 66.8 | 6.6 | 28.6 | 5.3 |
| 0 0 5 | 3.0726 | 29.04 | 2 | 85.3 | 10.7 | 25.3 | 4.1 |
| 1 0 4 | 3.0237 | 29.52 | 2 | 84.7 | 10.2 | 32.3 | 6.5 |
| 1 1 −4 | 2.9137 | 30.66 | 2 | 272.5 | 97.1 | 131.4 | 100.0 |
| 1 1 3 | 2.8673 | 31.17 | 2 | 86.4 | 9.4 | 36.5 | 7.5 |
| 0 2 −4 | 2.8626 | 31.22 | 2 | 191.8 | 46.3 | 66.8 | 24.9 |
| −1 1 4 | 2.8604 | 31.25 | 2 | 69.1 | 6.0 | 15.6 | 1.4 |
| −1 2 2 | 2.8415 | 31.46 | 2 | 284.2 | 100.0 | 102.2 | 57.6 |
| 1 0 −5 | 2.7091 | 33.04 | 2 | 100.4 | 11.2 | 34.5 | 6.0 |
| 1 2 −1 | 2.6833 | 33.37 | 2 | 116.0 | 14.7 | 31.7 | 5.0 |
| 1 −1 5 | 2.6747 | 33.48 | 2 | 75.3 | 6.1 | 30.8 | 4.7 |
| 1 2 −2 | 2.6419 | 33.90 | 2 | 103.9 | 11.4 | 20.9 | 2.1 |
| 0 1 5 | 2.6331 | 34.02 | 2 | 72.0 | 5.4 | 29.7 | 4.2 |
| 2 0 0 | 2.6141 | 34.28 | 2 | 268.7 | 74.2 | 99.4 | 46.5 |
| 1 0 5 | 2.5927 | 34.57 | 2 | 74.2 | 5.6 | 32.3 | 4.8 |
| −1 2 3 | 2.5746 | 34.82 | 2 | 147.6 | 21.6 | 49.6 | 11.2 |
| 0 1 −6 | 2.5654 | 34.95 | 2 | 107.2 | 11.3 | 115.2 | 60.2 |
| 2 0 1 | 2.5559 | 35.08 | 2 | 86.4 | 7.3 | 30.8 | 4.3 |
| 0 2 −5 | 2.5558 | 35.08 | 2 | 58.8 | 3.4 | 11.0 | 0.5 |
| 1 1 4 | 2.5312 | 35.43 | 2 | 223.8 | 47.9 | 112.5 | 56.0 |
| 2 −1 2 | 2.5158 | 35.66 | 2 | 86.9 | 7.1 | 26.1 | 3.0 |
| 1 2 2 | 2.3798 | 37.77 | 2 | 66.0 | 3.6 | 52.5 | 10.9 |
| 2 0 −3 | 2.3771 | 37.82 | 2 | 64.5 | 3.4 | 22.2 | 1.9 |
| 0 2 4 | 2.3662 | 38.00 | 2 | 88.9 | 6.5 | 77.6 | 23.5 |
| 0 3 −1 | 2.3615 | 38.08 | 2 | 152.4 | 18.9 | 34.1 | 4.5 |
| 2 −2 0 | 2.3495 | 38.28 | 2 | 177.0 | 25.3 | 127.2 | 62.2 |
| 0 3 −2 | 2.3477 | 38.31 | 2 | 126.8 | 13.0 | 0.8 | 0.0 |
| 1 0 −6 | 2.3466 | 38.33 | 2 | 120.2 | 11.6 | 4.0 | 0.1 |
| 1 −3 0 | 2.3156 | 38.86 | 2 | 86.3 | 5.8 | 111.2 | 46.3 |
| −2 2 1 | 2.2943 | 39.23 | 2 | 79.4 | 4.8 | 39.8 | 5.8 |
| 2 1 −2 | 2.2605 | 39.85 | 2 | 68.9 | 3.5 | 25.8 | 2.4 |
| 1 0 6 | 2.2552 | 39.94 | 2 | 113.8 | 9.5 | 59.7 | 12.7 |
| 1 1 5 | 2.2417 | 40.20 | 2 | 105.4 | 8.0 | 48.3 | 8.2 |
| −1 3 1 | 2.2356 | 40.31 | 2 | 2.8 | 0.0 | 32.1 | 3.6 |
| 2 0 −4 | 2.2134 | 40.73 | 2 | 28.2 | 0.6 | 93.9 | 30.3 |
| 1 2 3 | 2.2029 | 40.94 | 2 | 75.4 | 3.9 | 9.2 | 0.3 |
| −2 2 2 | 2.1966 | 41.06 | 2 | 75.8 | 4.0 | 28.2 | 2.7 |
| 1 −2 6 | 2.1675 | 41.63 | 2 | 92.5 | 5.7 | 45.9 | 7.0 |
| 2 1 2 | 2.1327 | 42.35 | 2 | 33.1 | 0.7 | 42.7 | 5.9 |
| 0 2 5 | 2.1138 | 42.74 | 2 | 128.7 | 10.4 | 65.5 | 13.5 |
| 2 0 4 | 2.1123 | 42.78 | 2 | 185.6 | 21.7 | 119.7 | 45.1 |
| 2 −2 4 | 2.0821 | 43.43 | 2 | 126.4 | 9.7 | 43.9 | 5.9 |
| 1 −1 7 | 2.0546 | 44.04 | 2 | 104.2 | 6.4 | 25.2 | 1.9 |
| 0 3 −5 | 2.0473 | 44.20 | 2 | 112.4 | 7.4 | 55.7 | 9.2 |
| 0 2 −7 | 2.0386 | 44.40 | 2 | 87.1 | 4.4 | 37.8 | 4.2 |
| 1 2 −6 | 2.0180 | 44.88 | 2 | 116.9 | 7.7 | 62.3 | 11.3 |
| 0 3 3 | 1.9778 | 45.84 | 2 | 120.7 | 7.9 | 29.9 | 2.5 |
| 1 3 0 | 1.9685 | 46.07 | 2 | 102.9 | 5.6 | 56.9 | 9.0 |
| 1 3 −3 | 1.9588 | 46.31 | 2 | 45.1 | 1.1 | 41.3 | 4.7 |
| 2 −3 2 | 1.9566 | 46.37 | 2 | 149.5 | 11.7 | 46.9 | 6.0 |
| 2 0 5 | 1.9434 | 46.70 | 2 | 83.6 | 3.6 | 34.7 | 3.3 |
| 0 0 8 | 1.9204 | 47.30 | 2 | 87.8 | 3.9 | 13.3 | 0.5 |
| 1 3 1 | 1.9098 | 47.57 | 2 | 91.8 | 4.2 | 38.3 | 3.9 |
| 0 3 −6 | 1.9084 | 47.61 | 2 | 174.0 | 15.0 | 105.4 | 29.1 |
| 2 2 0 | 1.9015 | 47.80 | 2 | 76.3 | 2.9 | 64.6 | 10.8 |
| 1 3 −4 | 1.8952 | 47.96 | 2 | 139.3 | 9.4 | 119.7 | 37.0 |
| −1 2 6 | 1.8807 | 48.36 | 2 | 141.0 | 9.5 | 119.7 | 36.6 |
| 2 −1 6 | 1.8588 | 48.96 | 2 | 65.3 | 2.0 | 56.1 | 7.8 |
| −2 3 2 | 1.8454 | 49.34 | 2 | 132.7 | 8.0 | 105.0 | 27.2 |
| 1 3 −5 | 1.8116 | 50.33 | 2 | 91.8 | 3.7 | 54.5 | 7.1 |
| 2 2 −4 | 1.8075 | 50.45 | 2 | 132.1 | 7.6 | 102.6 | 25.0 |
| 0 1 8 | 1.7675 | 51.67 | 2 | 102.3 | 4.3 | 42.7 | 4.2 |
| −2 3 3 | 1.7597 | 51.92 | 2 | 87.0 | 3.1 | 60.0 | 8.1 |
| 0 4 −3 | 1.7519 | 52.17 | 2 | 80.3 | 2.6 | 39.4 | 3.5 |
| 1 3 3 | 1.7361 | 52.68 | 2 | 42.7 | 0.7 | 55.2 | 6.7 |
| −1 3 5 | 1.7170 | 53.31 | 2 | 102.4 | 4.0 | 52.4 | 6.0 |
| 0 4 −4 | 1.7116 | 53.49 | 2 | 50.7 | 1.0 | 57.8 | 7.2 |
| 0 0 9 | 1.7070 | 53.65 | 2 | 156.3 | 9.2 | 59.9 | 7.7 |
| −1 2 7 | 1.7059 | 53.69 | 2 | 149.3 | 8.4 | 79.7 | 13.6 |
| 1 2 6 | 1.7014 | 53.84 | 2 | 86.7 | 2.8 | 44.7 | 4.3 |
| 3 −2 2 | 1.6890 | 54.27 | 2 | 177.3 | 11.5 | 116.6 | 28.7 |
| 3 −1 3 | 1.6834 | 54.46 | 2 | 85.5 | 2.7 | 48.1 | 4.9 |
| 3 0 2 | 1.6814 | 54.53 | 2 | 0.6 | 0.0 | 60.2 | 7.6 |
| −1 4 2 | 1.6627 | 55.20 | 2 | 73.7 | 1.9 | 45.8 | 4.3 |
| −3 2 2 | 1.6579 | 55.37 | 2 | 236.9 | 19.7 | 125.1 | 31.9 |
| 2 −3 6 | 1.6567 | 55.42 | 2 | 31.2 | 0.3 | 63.6 | 8.3 |
| 1 3 4 | 1.6367 | 56.15 | 2 | 114.3 | 4.4 | 110.8 | 24.5 |
| 1 1 8 | 1.6252 | 56.58 | 2 | 53.0 | 0.9 | 66.7 | 8.8 |
| 2 −4 0 | 1.6200 | 56.78 | 2 | 1.2 | 0.0 | 46.5 | 4.2 |
| −3 1 4 | 1.6200 | 56.78 | 2 | 82.2 | 2.2 | 58.0 | 6.6 |
| 2 2 4 | 1.6166 | 56.92 | 2 | 66.6 | 1.5 | 52.5 | 5.4 |
| 1 −3 8 | 1.6163 | 56.93 | 2 | 168.3 | 9.3 | 133.0 | 34.6 |
| 2 −4 3 | 1.6132 | 57.04 | 2 | 128.7 | 5.4 | 71.0 | 9.8 |
| 2 3 −2 | 1.5925 | 57.86 | 2 | 101.7 | 3.3 | 40.2 | 3.1 |
| 2 3 −1 | 1.5917 | 57.89 | 2 | 160.0 | 8.1 | 66.5 | 8.4 |
| 2 0 −8 | 1.5861 | 58.11 | 2 | 97.9 | 3.0 | 49.3 | 4.6 |
| 0 3 6 | 1.5775 | 58.46 | 2 | 94.5 | 2.8 | 55.5 | 5.8 |
| 2 −4 4 | 1.5767 | 58.49 | 2 | 154.9 | 7.4 | 119.2 | 26.6 |
| 3 −3 0 | 1.5663 | 58.92 | 2 | 93.2 | 2.6 | 67.1 | 8.3 |
| 1 2 7 | 1.5640 | 59.01 | 2 | 74.9 | 1.7 | 45.5 | 3.8 |
| 0 1 −10 | 1.5637 | 59.02 | 2 | 97.1 | 2.9 | 68.9 | 8.8 |
| 2 −3 7 | 1.5592 | 59.21 | 2 | 95.3 | 2.7 | 44.5 | 3.6 |
| 3 1 −4 | 1.5352 | 60.23 | 2 | 202.6 | 11.9 | 145.5 | 37.9 |
| 1 3 −8 | 1.5173 | 61.02 | 2 | 183.7 | 9.5 | 110.3 | 21.4 |
| 2 0 8 | 1.5118 | 61.26 | 2 | 192.2 | 10.3 | 144.0 | 36.2 |
| 2 3 −5 | 1.5008 | 61.76 | 2 | 103.1 | 2.9 | 44.9 | 3.5 |
| 1 −1 10 | 1.4972 | 61.93 | 2 | 72.8 | 1.4 | 43.7 | 3.3 |
| 0 4 4 | 1.4833 | 62.57 | 2 | 115.4 | 3.5 | 68.0 | 7.8 |
| 3 0 −6 | 1.4756 | 62.94 | 2 | 149.4 | 5.9 | 105.0 | 18.5 |
| 1 −2 10 | 1.4733 | 63.05 | 2 | 155.0 | 6.3 | 127.5 | 27.2 |
| −2 3 6 | 1.4718 | 63.12 | 2 | 82.6 | 1.8 | 55.6 | 5.2 |
| 0 3 7 | 1.4625 | 63.57 | 2 | 150.8 | 5.9 | 79.3 | 10.4 |
| 2 2 −8 | 1.4569 | 63.84 | 2 | 44.0 | 0.5 | 66.5 | 7.3 |
| 1 0 10 | 1.4544 | 63.96 | 2 | 43.7 | 0.5 | 77.8 | 9.9 |
| 3 −2 6 | 1.4543 | 63.97 | 2 | 131.3 | 4.4 | 17.0 | 0.5 |
| 3 2 −1 | 1.4482 | 64.27 | 2 | 117.0 | 3.4 | 83.2 | 11.3 |
| 2 3 −6 | 1.4472 | 64.32 | 2 | 184.3 | 8.5 | 96.0 | 15.0 |
| 3 2 −2 | 1.4454 | 64.41 | 2 | 106.2 | 2.8 | 103.2 | 17.3 |
| 2 3 3 | 1.4418 | 64.59 | 2 | 153.4 | 5.9 | 72.2 | 8.4 |
| 1 −5 3 | 1.4410 | 64.63 | 2 | 156.3 | 6.1 | 83.4 | 11.2 |
| 3 1 4 | 1.4394 | 64.71 | 2 | 140.1 | 4.9 | 81.2 | 10.6 |
| 1 2 −10 | 1.4383 | 64.77 | 2 | 209.7 | 10.9 | 175.4 | 49.6 |
| 0 2 9 | 1.4295 | 65.21 | 2 | 79.8 | 1.6 | 50.4 | 4.1 |
| 1 −5 0 | 1.4246 | 65.47 | 2 | 95.0 | 2.2 | 67.2 | 7.2 |
| 1 −5 4 | 1.4216 | 65.62 | 2 | 90.3 | 2.0 | 62.4 | 6.2 |
| −2 4 4 | 1.4208 | 65.66 | 2 | 116.9 | 3.3 | 65.0 | 6.7 |
| 1 4 3 | 1.4160 | 65.91 | 2 | 87.5 | 1.8 | 51.8 | 4.2 |
| 0 5 −1 | 1.4109 | 66.18 | 2 | 79.5 | 1.5 | 57.6 | 5.2 |
| −3 3 4 | 1.4102 | 66.22 | 2 | 77.5 | 1.4 | 100.5 | 15.8 |
| 0 4 5 | 1.4047 | 66.51 | 2 | 84.6 | 1.7 | 56.7 | 5.0 |
| 2 1 8 | 1.3999 | 66.77 | 2 | 117.8 | 3.2 | 73.2 | 8.3 |
| 2 0 9 | 1.3975 | 66.90 | 2 | 145.7 | 4.9 | 106.8 | 17.5 |
| −1 5 1 | 1.3956 | 67.00 | 2 | 205.9 | 9.7 | 102.3 | 16.1 |
| −2 3 7 | 1.3804 | 67.84 | 2 | 88.6 | 1.8 | 64.6 | 6.3 |
| 3 1 5 | 1.3761 | 68.08 | 2 | 122.6 | 3.3 | 79.9 | 9.6 |
| −2 4 5 | 1.3543 | 69.33 | 2 | 137.4 | 4.0 | 75.7 | 8.4 |
| 2 1 −10 | 1.3434 | 69.98 | 2 | 153.7 | 5.0 | 131.7 | 25.1 |

### Limits

Texture, absorption, anomalous scattering and diffuse scattering are left out. The neutron pattern is the nuclei's alone, with no magnetic lines. No separate long-range electric term is added to the phonons, so the splitting of longitudinal from transverse optical modes is missing at Γ and rough near it.

## Local structure and the atoms' vibrations of polymorph S29

The phonons here are calculated in the learned interatomic potential that was used for the structure search.

Total scattering and X-ray absorption fine structure see distances between atoms, blurred by vibration. Neighbours tend to move together, so the blur is less than their separate motions would give. For two atoms joined by the unit vector d, the mean square relative displacement is σ² = d·U₁·d + d·U₂·d − 2⟨(d·u₁)(d·u₂)⟩, where U is an atom's own mean square displacement and the last term is summed over all the phonons with their phases.

### Polymorph S29

The phonons are the learned potential's, from a supercell of 3380 atoms and a mesh of 10×8×4 wave vectors. Distances are those of its static structure, with no thermal expansion.

#### Near contacts

Each row is a set of contacts that symmetry makes equal, in the first shell of its two elements. Two elements are listed if their shortest distance is within 1.25 times the larger of their nearest-neighbour distances. A shell ends at the widest gap in their distances that begins within 1.35 times the shortest. σ² is in Å². The last column is the share of the two atoms' separate motion at 300 K that their moving together removes.

| Pair | Length (Å) | In the primitive cell | σ² at 20 K | σ² at 100 K | σ² at 200 K | σ² at 300 K | σ² at 450 K | σ² at 600 K | Correlation |
| --- | --- | --- | --- | --- | --- | --- | --- | --- | --- |
| P–O | 1.505 | 2 | 0.0014 | 0.0014 | 0.0014 | 0.0015 | 0.0015 | 0.0017 | 85% |
| P–O | 1.508 | 2 | 0.0014 | 0.0014 | 0.0015 | 0.0015 | 0.0016 | 0.0017 | 84% |
| P–O | 1.513 | 2 | 0.0015 | 0.0015 | 0.0015 | 0.0015 | 0.0016 | 0.0017 | 85% |
| P–O | 1.523 | 2 | 0.0015 | 0.0015 | 0.0015 | 0.0015 | 0.0016 | 0.0018 | 88% |
| P–O | 1.533 | 2 | 0.0015 | 0.0015 | 0.0016 | 0.0016 | 0.0017 | 0.0019 | 86% |
| P–O | 1.533 | 2 | 0.0015 | 0.0015 | 0.0015 | 0.0016 | 0.0017 | 0.0019 | 83% |
| P–O | 1.537 | 2 | 0.0016 | 0.0016 | 0.0016 | 0.0016 | 0.0018 | 0.0019 | 81% |
| P–O | 1.549 | 2 | 0.0016 | 0.0016 | 0.0016 | 0.0016 | 0.0018 | 0.0020 | 82% |
| P–O | 1.550 | 2 | 0.0016 | 0.0016 | 0.0016 | 0.0017 | 0.0018 | 0.0020 | 84% |
| P–O | 1.550 | 2 | 0.0016 | 0.0016 | 0.0016 | 0.0016 | 0.0018 | 0.0020 | 81% |
| P–O | 1.551 | 2 | 0.0016 | 0.0016 | 0.0017 | 0.0017 | 0.0019 | 0.0021 | 81% |
| P–O | 1.554 | 2 | 0.0016 | 0.0016 | 0.0017 | 0.0017 | 0.0019 | 0.0021 | 80% |
| P–O | 1.556 | 2 | 0.0016 | 0.0017 | 0.0017 | 0.0017 | 0.0019 | 0.0021 | 81% |
| P–O | 1.556 | 2 | 0.0016 | 0.0016 | 0.0017 | 0.0017 | 0.0019 | 0.0021 | 81% |
| P–O | 1.558 | 2 | 0.0016 | 0.0016 | 0.0017 | 0.0017 | 0.0018 | 0.0021 | 80% |
| P–O | 1.562 | 2 | 0.0017 | 0.0017 | 0.0017 | 0.0017 | 0.0019 | 0.0021 | 82% |
| Ca–O | 2.333 | 2 | 0.0040 | 0.0043 | 0.0053 | 0.0067 | 0.0092 | 0.0118 | 55% |
| Ca–O | 2.341 | 2 | 0.0037 | 0.0039 | 0.0047 | 0.0058 | 0.0079 | 0.0101 | 53% |
| Ca–O | 2.350 | 2 | 0.0037 | 0.0039 | 0.0048 | 0.0061 | 0.0083 | 0.0106 | 50% |
| Ca–O | 2.372 | 2 | 0.0038 | 0.0041 | 0.0053 | 0.0068 | 0.0093 | 0.0120 | 43% |
| Ca–O | 2.474 | 2 | 0.0049 | 0.0055 | 0.0074 | 0.0098 | 0.0139 | 0.0180 | 34% |
| Ca–O | 2.483 | 2 | 0.0053 | 0.0062 | 0.0089 | 0.0121 | 0.0173 | 0.0227 | 37% |
| Ca–O | 2.613 | 2 | 0.0062 | 0.0082 | 0.0130 | 0.0184 | 0.0267 | 0.0352 | 5% |
| Cu–O | 1.898 | 2 | 0.0023 | 0.0024 | 0.0027 | 0.0032 | 0.0040 | 0.0050 | 67% |
| Cu–O | 1.899 | 2 | 0.0024 | 0.0025 | 0.0028 | 0.0034 | 0.0044 | 0.0055 | 67% |
| Cu–O | 1.907 | 2 | 0.0025 | 0.0026 | 0.0029 | 0.0034 | 0.0044 | 0.0055 | 68% |
| Cu–O | 1.921 | 2 | 0.0024 | 0.0024 | 0.0028 | 0.0032 | 0.0042 | 0.0052 | 62% |
| Cu–O | 1.922 | 2 | 0.0025 | 0.0025 | 0.0028 | 0.0033 | 0.0042 | 0.0052 | 68% |
| Cu–O | 1.929 | 2 | 0.0025 | 0.0025 | 0.0029 | 0.0033 | 0.0043 | 0.0054 | 67% |
| Cu–O | 1.935 | 2 | 0.0025 | 0.0025 | 0.0029 | 0.0034 | 0.0045 | 0.0056 | 61% |
| Cu–O | 1.941 | 2 | 0.0025 | 0.0026 | 0.0029 | 0.0035 | 0.0045 | 0.0056 | 60% |
| Cu–O | 1.944 | 2 | 0.0026 | 0.0027 | 0.0031 | 0.0037 | 0.0048 | 0.0061 | 63% |
| Cu–O | 1.945 | 2 | 0.0027 | 0.0028 | 0.0031 | 0.0037 | 0.0048 | 0.0060 | 67% |
| Cu–O | 1.950 | 2 | 0.0026 | 0.0026 | 0.0030 | 0.0036 | 0.0047 | 0.0059 | 60% |
| Cu–O | 1.953 | 2 | 0.0031 | 0.0033 | 0.0041 | 0.0052 | 0.0071 | 0.0091 | 64% |
| Cu–O | 1.960 | 2 | 0.0028 | 0.0029 | 0.0034 | 0.0041 | 0.0054 | 0.0069 | 64% |
| Cu–O | 1.965 | 2 | 0.0030 | 0.0032 | 0.0037 | 0.0046 | 0.0061 | 0.0077 | 69% |
| Cu–O | 1.968 | 2 | 0.0029 | 0.0031 | 0.0037 | 0.0046 | 0.0061 | 0.0078 | 66% |
| Cu–O | 1.968 | 2 | 0.0032 | 0.0036 | 0.0046 | 0.0059 | 0.0081 | 0.0104 | 61% |
| Cu–O | 1.970 | 2 | 0.0029 | 0.0030 | 0.0035 | 0.0043 | 0.0056 | 0.0071 | 63% |
| Cu–O | 1.996 | 2 | 0.0034 | 0.0038 | 0.0050 | 0.0064 | 0.0089 | 0.0115 | 61% |
| Cu–O | 2.012 | 2 | 0.0033 | 0.0035 | 0.0044 | 0.0057 | 0.0078 | 0.0100 | 58% |
| Cu–O | 2.017 | 2 | 0.0033 | 0.0036 | 0.0046 | 0.0059 | 0.0081 | 0.0104 | 56% |
| Cu–O | 2.247 | 2 | 0.0054 | 0.0077 | 0.0124 | 0.0175 | 0.0255 | 0.0336 | 18% |
| Cu–O | 2.288 | 2 | 0.0057 | 0.0085 | 0.0139 | 0.0197 | 0.0288 | 0.0380 | 12% |

Where a shell is narrow, a measurement sees its thermal σ² and the static variance of its lengths added together. By kind, and split at any gap of over 0.2 Å, these are:

| Pair | Contacts in the primitive cell | Mean length (Å) | Static variance (Å²) | Thermal σ² at 20 K (Å²) | At 300 K | Range of lengths (Å) | Range of σ² at 300 K |
| --- | --- | --- | --- | --- | --- | --- | --- |
| P–O | 32 | 1.540 | 0.0003 | 0.0016 | 0.0016 | 1.505 to 1.562 | 0.0015 to 0.0017 |
| Ca–O | 14 | 2.424 | 0.0093 | 0.0045 | 0.0094 | 2.333 to 2.613 | 0.0058 to 0.0184 |
| Cu–O from 1.90 Å | 40 | 1.950 | 0.0011 | 0.0028 | 0.0042 | 1.898 to 2.017 | 0.0032 to 0.0064 |
| Cu–O from 2.25 Å | 4 | 2.268 | 0.0004 | 0.0056 | 0.0186 | 2.247 to 2.288 | 0.0175 to 0.0197 |

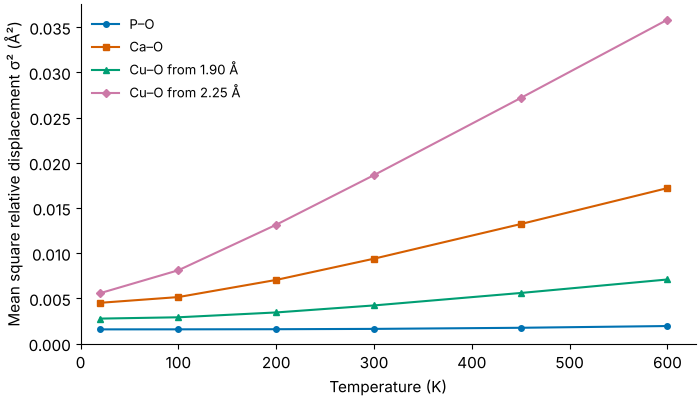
The mean σ² of each kind of near contact in S29. A stiff bond has a small value that rises slowly.

#### Pair distribution

Every pair within 13.5 Å adds a Gaussian of variance σ² at its distance. With ρᵢⱼ(r) the pairs of two elements per Å and per atom, each counted from both of its atoms, ρ the atoms per Å³ and w an element's weight, G(r) = Σ wᵢ·wⱼ·ρᵢⱼ(r)/(⟨w⟩²·r) − 4πr·ρ. Here ρ = 1/11.173. For X-rays w is taken as the atomic number, and for neutrons it is the natural element's scattering length in pymatgen's table. At 300 K, in 1/Å²:

| r (Å) | X-rays | neutrons |
| --- | --- | --- |
| 1.20 | −1.35 | −1.35 |
| 1.30 | −1.46 | −1.46 |
| 1.40 | −1.54 | −1.54 |
| 1.50 | 1.54 | 2.37 |
| 1.60 | 0.01 | 0.48 |
| 1.70 | −1.90 | −1.90 |
| 1.80 | −1.43 | −1.45 |
| 1.90 | 2.65 | 2.56 |
| 2.00 | 1.68 | 1.60 |
| 2.10 | −1.58 | −1.59 |
| 2.20 | −2.09 | −2.11 |
| 2.30 | −1.76 | −1.79 |
| 2.40 | −1.47 | −0.90 |
| 2.50 | −0.84 | 1.54 |
| 2.60 | −1.68 | −0.26 |
| 2.70 | −2.01 | −1.11 |
| 2.80 | −1.37 | −0.38 |
| 2.90 | −0.10 | 0.21 |
| 3.00 | 2.02 | 1.12 |
| 3.10 | 4.06 | 1.96 |
| 3.20 | 3.24 | 1.51 |
| 3.30 | 0.47 | 0.22 |
| 3.40 | −0.14 | −0.04 |
| 3.50 | 0.04 | −0.03 |
| 3.60 | 0.36 | −0.07 |
| 3.70 | 1.09 | 0.23 |
| 3.80 | 1.17 | 0.40 |
| 3.90 | 0.22 | −0.04 |
| 4.00 | −0.80 | −0.54 |
| 4.10 | −0.79 | −0.43 |
| 4.20 | 0.26 | 0.38 |
| 4.30 | 1.02 | 0.88 |
| 4.40 | 0.52 | 0.28 |
| 4.50 | −0.85 | −1.00 |
| 4.60 | −1.85 | −1.81 |
| 4.70 | −1.58 | −1.50 |
| 4.80 | −0.37 | −0.35 |
| 4.90 | −0.08 | 0.34 |
| 5.00 | −0.82 | 0.21 |
| 5.10 | −0.81 | 0.13 |
| 5.20 | −0.30 | 0.23 |
| 5.30 | 0.42 | 0.55 |
| 5.40 | 0.86 | 0.66 |
| 5.50 | 0.30 | 0.28 |
| 5.60 | −0.31 | −0.09 |
| 5.70 | −0.43 | −0.14 |
| 5.80 | −0.69 | −0.40 |
| 5.90 | −0.41 | −0.45 |
| 6.00 | 0.80 | 0.28 |
| 6.10 | 1.36 | 0.65 |
| 6.20 | 0.86 | 0.21 |
| 6.30 | 0.73 | 0.14 |
| 6.40 | 1.20 | 0.67 |
| 6.50 | 0.83 | 0.72 |
| 6.60 | 0.33 | 0.55 |
| 6.70 | 0.40 | 0.48 |
| 6.80 | 0.31 | 0.22 |
| 6.90 | −0.22 | −0.41 |
| 7.00 | −0.89 | −1.01 |
| 7.10 | −1.02 | −0.98 |
| 7.20 | 0.07 | 0.05 |
| 7.30 | 0.46 | 0.34 |
| 7.40 | −0.55 | −0.37 |
| 7.50 | −1.11 | −0.58 |
| 7.60 | −0.81 | −0.23 |
| 7.70 | −0.50 | 0.04 |
| 7.80 | −0.33 | 0.25 |
| 7.90 | 0.17 | 0.61 |
| 8.00 | 0.98 | 1.05 |

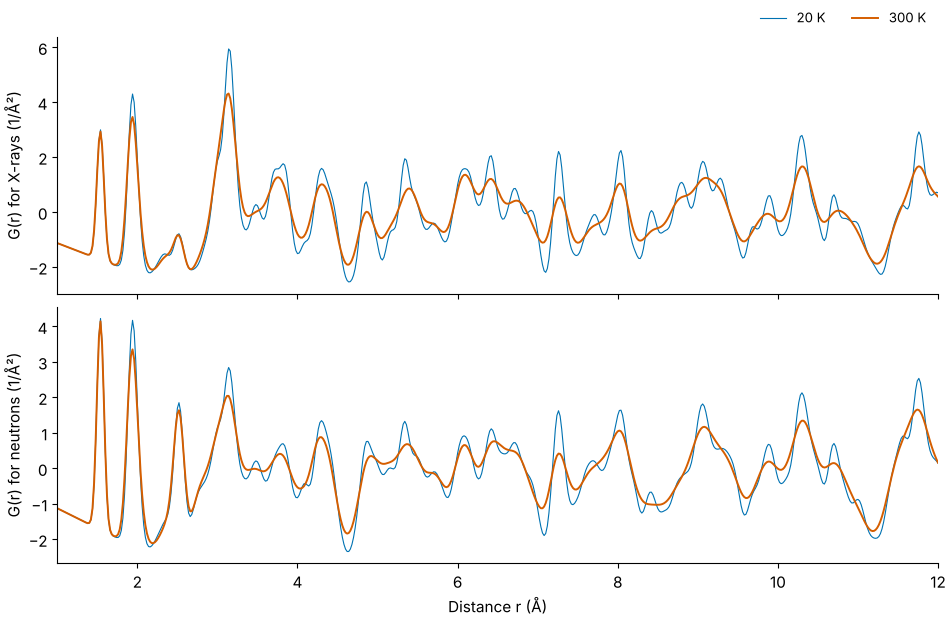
The reduced pair distribution function of S29 at 20 and 300 K, weighted for X-rays and for neutrons. The peaks' widths come from harmonic vibration alone, with no instrument's blur.

#### Kinetic energies and isotopes

An atom's kinetic energy K is half of its share of every mode's energy, and its mean force constant is its mass times its mean square angular frequency. K exceeds the classical 3kT/2 by an amount that, when hot, goes as the force constant over the mass, so among one element's sites the stiffest draws the heavy isotopes most. Modes too soft to count elsewhere are given their classical energy here. For a nominal isotope one unit heavier than the element's mean mass m, whether or not it has one, ln β = (K/kT − 3/2)/(m + 1), to first order in the mass. For the first site below at 300 K that is (61.482/25.852 − 1.5)/(16.00 + 1) = 51.66×10⁻³. Between two phases at equilibrium the difference of their 1000 ln β is the vibrational part of the fractionation, per thousand. In the heaviest elements the nucleus's size matters more.

| Element | Atoms | Nearest neighbour (Å) | K at 20 K (meV) | K at 300 K | K at 600 K | Force constant (N/m) | 1000 ln β at 300 K | At 600 K |
| --- | --- | --- | --- | --- | --- | --- | --- | --- |
| O | 2 | 1.556 | 49.843 | 61.482 | 90.698 | 355 | 51.66 | 14.95 |
| O | 2 | 1.554 | 49.138 | 61.146 | 90.559 | 353 | 50.90 | 14.79 |
| O | 2 | 1.513 | 48.543 | 61.181 | 90.779 | 362 | 50.98 | 15.05 |
| O | 2 | 1.508 | 48.882 | 61.721 | 91.217 | 376 | 52.21 | 15.54 |
| O | 2 | 1.533 | 47.746 | 60.348 | 90.145 | 342 | 49.08 | 14.32 |
| O | 2 | 1.562 | 53.374 | 63.416 | 91.764 | 383 | 56.06 | 16.17 |
| O | 2 | 1.550 | 50.625 | 62.195 | 91.176 | 369 | 53.29 | 15.50 |
| O | 2 | 1.537 | 48.747 | 60.779 | 90.363 | 348 | 50.06 | 14.57 |
| O | 2 | 1.558 | 50.817 | 62.002 | 90.972 | 362 | 52.85 | 15.26 |
| O | 2 | 1.556 | 50.144 | 61.713 | 90.840 | 359 | 52.19 | 15.11 |
| O | 2 | 1.523 | 46.251 | 59.832 | 89.933 | 338 | 47.91 | 14.08 |
| O | 2 | 1.505 | 48.777 | 61.564 | 91.117 | 373 | 51.85 | 15.43 |
| O | 2 | 1.551 | 48.213 | 60.209 | 89.926 | 334 | 48.77 | 14.07 |
| O | 2 | 1.549 | 50.732 | 61.892 | 90.955 | 363 | 52.60 | 15.25 |
| O | 2 | 1.550 | 53.500 | 63.577 | 91.923 | 389 | 56.43 | 16.35 |
| O | 2 | 1.533 | 51.038 | 62.182 | 91.171 | 369 | 53.26 | 15.49 |
| P | 2 | 1.523 | 60.258 | 70.544 | 96.700 | 1023 | 38.43 | 11.58 |
| P | 2 | 1.505 | 60.135 | 70.044 | 96.367 | 1005 | 37.83 | 11.38 |
| P | 2 | 1.513 | 59.894 | 69.938 | 96.277 | 999 | 37.70 | 11.32 |
| P | 2 | 1.508 | 60.608 | 70.507 | 96.703 | 1025 | 38.39 | 11.58 |
| Ca | 2 | 2.333 | 20.168 | 42.744 | 79.599 | 131 | 3.73 | 0.96 |
| Cu | 2 | 1.921 | 17.986 | 42.470 | 79.480 | 197 | 2.21 | 0.58 |
| Cu | 2 | 1.935 | 17.696 | 42.304 | 79.390 | 188 | 2.11 | 0.55 |
| Cu | 2 | 1.922 | 19.943 | 43.143 | 79.836 | 234 | 2.62 | 0.68 |
| Cu | 2 | 1.899 | 19.276 | 43.073 | 79.808 | 231 | 2.57 | 0.67 |
| Cu | 2 | 1.898 | 17.752 | 42.415 | 79.454 | 194 | 2.18 | 0.57 |

### Limits

The motion is harmonic, so the peaks are symmetric. These values have no error bar of their own. The potential has no spins, so magnetic order, its heat capacity and its coupling to the lattice are left out. No separate long-range electric term is added to the phonons, so the splitting of longitudinal from transverse optical modes is missing at Γ and rough near it.

## Optical properties of CaCu5P4O16 in polymorph S29

It is one ordered structure, in space group P-1.

#### Set-up

The cell has 52 atoms, and these vectors in Å, which fix the axes x, y and z and all fractional coordinates: a₁ = (5.3351, 0.0000, 0.0000); a₂ = (-1.5117, 7.0655, 0.0000); a₃ = (-0.1991, -2.9199, 15.3171). The ground state is that of r²SCAN+rVV10 in VASP, at 600 eV on a 3×3×1 mesh, with 442 valence electrons. A Hubbard U − J of 3.3 eV on the d shell of Cu is added, as calculated in VASP for this composition, chosen within the range tried to match HSE06's moment, and the structure is kept as it was relaxed, without a U and with the relaxation's own spins. The spins are in the lowest collinear order that was found for a cell of 52 atoms, with opposed sublattices.

```
       N       E                     dE             d eps       ncg     rms          rms(c)
DAV:   1     0.143362483182E+05    0.14336E+05   -0.21108E+05  7272   0.338E+03
DAV:   2     0.374854550097E+04   -0.10588E+05   -0.97938E+04  6992   0.140E+03
DAV:   3     0.426299946969E+03   -0.33222E+04   -0.30733E+04  9088   0.937E+02
DAV:   4    -0.371907191796E+03   -0.79821E+03   -0.71931E+03 10176   0.614E+02
DAV:   5    -0.599985077078E+03   -0.22808E+03   -0.20619E+03 10328   0.385E+02
DAV:   6    -0.641409272738E+03   -0.41424E+02   -0.40172E+02 10872   0.159E+02    0.543E+01
DAV:   7    -0.485061102477E+03    0.15635E+03   -0.22484E+02 10104   0.196E+02    0.537E+01
DAV:   8    -0.475003579256E+03    0.10058E+02   -0.10024E+02 10168   0.138E+02    0.303E+01
DAV:   9    -0.468991479798E+03    0.60121E+01   -0.37278E+01 10760   0.921E+01    0.198E+01
DAV:  10    -0.471410055235E+03   -0.24186E+01   -0.11405E+01 10648   0.512E+01    0.158E+01
DAV:  11    -0.472827345905E+03   -0.14173E+01   -0.51867E+00 10832   0.440E+01    0.992E+00
DAV:  12    -0.473306001972E+03   -0.47866E+00   -0.34054E+00 10680   0.368E+01    0.513E+00
DAV:  13    -0.473557003518E+03   -0.25100E+00   -0.14583E+00 10096   0.223E+01    0.155E+00
DAV:  14    -0.473591329627E+03   -0.34326E-01   -0.27780E-01  9296   0.109E+01    0.901E-01
DAV:  15    -0.473590224551E+03    0.11051E-02   -0.65843E-02 10488   0.444E+00    0.570E-01
DAV:  16    -0.473588628951E+03    0.15956E-02   -0.14886E-02 10496   0.255E+00    0.343E-01
DAV:  17    -0.473587133072E+03    0.14959E-02   -0.44475E-03 10464   0.147E+00    0.182E-01
DAV:  18    -0.473586142999E+03    0.99007E-03   -0.27150E-03 10552   0.108E+00    0.134E-01
DAV:  19    -0.473585356084E+03    0.78691E-03   -0.11705E-03 10256   0.116E+00    0.942E-02
DAV:  20    -0.473585078264E+03    0.27782E-03   -0.19433E-03 10720   0.887E-01    0.696E-02
DAV:  21    -0.473584971296E+03    0.10697E-03   -0.76336E-04  9360   0.438E-01    0.548E-02
DAV:  22    -0.473584757304E+03    0.21399E-03   -0.34243E-04  7408   0.754E-01    0.337E-02
DAV:  23    -0.473584702037E+03    0.55267E-04   -0.48372E-04  8144   0.635E-01    0.219E-02
DAV:  24    -0.473584749985E+03   -0.47948E-04   -0.47070E-04  8832   0.222E-01    0.170E-02
DAV:  25    -0.473584754203E+03   -0.42182E-05   -0.51339E-05  5096   0.985E-02
   1 F= -.47358475E+03 E0= -.47358475E+03  d E =-.330729E-55  mag=    -2.0002
```

Its density was then held while many empty bands were found on other meshes. ε₂ is the sum of the squared dipoles of all the vertical transitions at each energy, broadened by Gaussians of 0.1 eV, since tetrahedra need too much memory in so large a cell. This treats electrons and holes as independent, so it has no excitons, no local fields and no transitions that need a phonon. These are the optical run's main settings.

```
ENCUT = 600
NBANDS = 392
ISMEAR = 0
SIGMA = 0.1
ISPIN = 2
LDAU = True
LDAUL = -1 -1 -1 2
LDAUU = 0.0 0.0 0.0 3.3
METAGGA = R2SCAN
LUSE_VDW = True
BPARAM = 11.95
CPARAM = 0.0093
ICHARG = 11
LOPTICS = True
OMEGAMAX = 120
NEDOS = 12001
CSHIFT = 1e-06
```

#### Convergence

On the 3×2×1 mesh VASP's real part begins with the static tensor:

```
  frequency dependent      REAL DIELECTRIC FUNCTION (independent particle, no local field effects) density-density
     E(ev)        X           Y           Z
    0.000000    3.213418    3.299589    3.171293
```

On the 4×3×1 mesh VASP's real part begins with the static tensor:

```
  frequency dependent      REAL DIELECTRIC FUNCTION (independent particle, no local field effects) density-density
     E(ev)        X           Y           Z
    0.000000    3.211597    3.296445    3.171007
```

| Mesh | Distinct points | Bands | Complete to (eV) | Least direct gap (eV) | ε₁(0) along x | Along y | Along z | Mean |
| --- | --- | --- | --- | --- | --- | --- | --- | --- |
| 3×2×1 | 4 | 400 | 25.46 | 2.743 | 3.213 | 3.299 | 3.171 | 3.228 |
| 4×3×1 | 7 | 400 | 25.22 | 2.736 | 3.211 | 3.296 | 3.171 | 3.226 |

A run is complete up to its top band's lowest level, measured from the valence top. VASP rounds the number of bands up to suit its processors, so two meshes can have unlike numbers. The finer mesh is the one used from here on. As a check, the static limit was also summed directly from the dipoles at the mesh's points, as ε = 1 + (8π e²/V) Σ w r²/ΔE, where r² is the squared dipole as a mean over x, y and z, with e² = 14.400 eV Å, V = 577.38 Å³ and w each point's weight with its spins. That gives 3.226, against 3.226 from VASP. Up to 23 eV, where both runs are complete, this sum is 3.118 on the coarser mesh and 3.117 on the finer. The table shows how this sum and the oscillator strengths build up with the transitions' energy.

| Up to (eV) | ε₁(0) so far | Electrons' worth of strength |
| --- | --- | --- |
| 3 | 1.027 | 0.10 |
| 4 | 1.256 | 1.24 |
| 5 | 1.345 | 1.97 |
| 6 | 1.417 | 2.89 |
| 7 | 1.490 | 4.18 |
| 8 | 1.584 | 6.42 |
| 9 | 1.729 | 10.86 |
| 10 | 1.908 | 17.63 |
| 12 | 2.255 | 35.23 |
| 14 | 2.530 | 54.57 |
| 16 | 2.721 | 72.43 |
| 18 | 2.882 | 91.89 |
| 20 | 3.007 | 110.81 |
| 22 | 3.089 | 125.83 |
| 24 | 3.138 | 136.64 |
| 26 | 3.169 | 144.63 |
| 28 | 3.196 | 152.80 |
| 30 | 3.212 | 158.38 |
| all | 3.226 | 170.08 |

A complete set of bands would give about the cell's 442 electrons, so 272 are missing, all in transitions above 25.22 eV. One electron's strength at the energy ΔE adds (4π e² ħ²/mV)/ΔE² = 2.39 eV²/ΔE² to the static permittivity. So the permittivity here is too low, by at most 272 × 2.39/25.22² = 1.02, and by less as far as those transitions lie higher.

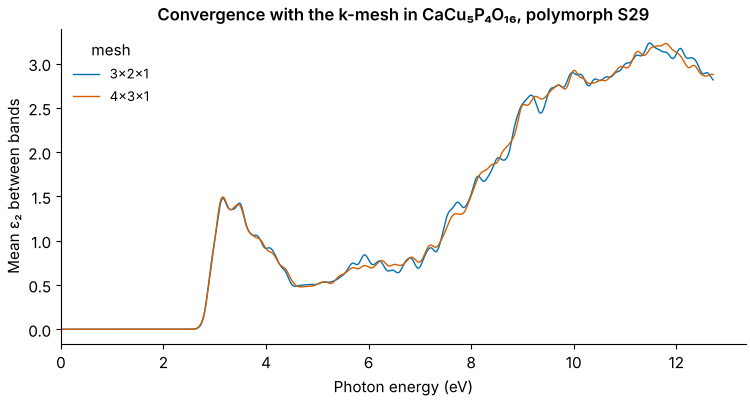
The mean ε₂ of transitions between bands on each k-mesh, as calculated, with no shift and no further smoothing.

#### The gap

The band edges were sought on the finer mesh and in a further run at the held density, at Γ and at the points where the band edges lay without a U. These are VASP's levels in eV round the gap, where the edges and the least direct gap lie.

```
 spin component 2
 k-point     1 :       0.0000    0.3333    0.0000
  band No.  band energies     occupation
    221       3.5506      1.00000
    222       3.6324      1.00000
    223       6.3683      0.00000
    224       6.4274      0.00000
 spin component 1
 k-point     6 :       0.5000    0.3333    0.0000
  band No.  band energies     occupation
    219       3.2857      1.00000
    220       3.3031      1.00000
    221       6.2145      0.00000
    222       6.2333      0.00000
```

So r²SCAN+rVV10+U has the valence top at (0, 0.333, 0), spin 2 and the conduction bottom at (0.5, 0.333, 0), spin 1, and its gap is 6.2145 − 3.6324 = 2.582 eV. The least direct gap is 2.736 eV, at (0, 0.333, 0), spin 2.

A semilocal functional tends to make gaps too narrow, so the levels were calculated again in the hybrid HSE06, with no U. A gap needs fewer k-points than a spectrum does. It was run at 500 eV on a 3×2×1 mesh, with the points where the band edges lay without a U added at no weight where the mesh lacks them. r²SCAN+U was run first with the same settings and no rVV10, to give the starting orbitals and a gap to compare with.

```
 spin component 1
 k-point     1 :       0.0000    0.0000    0.0000
  band No.  band energies     occupation
    219       3.3964      1.00000
    220       3.4453      1.00000
    221       6.2828      0.00000
    222       6.3487      0.00000
 k-point     2 :       0.3333    0.0000    0.0000
  band No.  band energies     occupation
    219       3.3233      1.00000
    220       3.3857      1.00000
    221       6.2602      0.00000
    222       6.2645      0.00000
 k-point     3 :       0.0000    0.5000    0.0000
  band No.  band energies     occupation
    219       3.4390      1.00000
    220       3.4493      1.00000
    221       6.3086      0.00000
    222       6.3391      0.00000
 k-point     4 :       0.3333    0.5000    0.0000
  band No.  band energies     occupation
    219       3.3224      1.00000
    220       3.3645      1.00000
    221       6.2477      0.00000
    222       6.2715      0.00000
 k-point     5 :      -0.2000    0.2500    0.5000
  band No.  band energies     occupation
    219       3.3484      1.00000
    220       3.3930      1.00000
    221       6.2708      0.00000
    222       6.3014      0.00000
 spin component 2
 k-point     1 :       0.0000    0.0000    0.0000
  band No.  band energies     occupation
    221       3.5499      1.00000
    222       3.5851      1.00000
    223       6.3691      0.00000
    224       6.4211      0.00000
 k-point     2 :       0.3333    0.0000    0.0000
  band No.  band energies     occupation
    221       3.4349      1.00000
    222       3.5385      1.00000
    223       6.3796      0.00000
    224       6.4000      0.00000
 k-point     3 :       0.0000    0.5000    0.0000
  band No.  band energies     occupation
    221       3.6113      1.00000
    222       3.6382      1.00000
    223       6.3736      0.00000
    224       6.4351      0.00000
 k-point     4 :       0.3333    0.5000    0.0000
  band No.  band energies     occupation
    221       3.4371      1.00000
    222       3.5202      1.00000
    223       6.3894      0.00000
    224       6.4111      0.00000
 k-point     5 :      -0.2000    0.2500    0.5000
  band No.  band energies     occupation
    221       3.5135      1.00000
    222       3.6239      1.00000
    223       6.3791      0.00000
    224       6.4170      0.00000
```

Its gap is 6.2477 − 3.6382 = 2.610 eV, and its least direct gap among these few points 2.735 eV. The hybrid then took these settings and cycles.

```
ENCUT = 500
NBANDS = 240
ISPIN = 2
GGA = PE
LHFCALC = True
HFSCREEN = 0.20787
PRECFOCK = Fast
```

```
       N       E                     dE             d eps       ncg     rms          rms(c)
DAV:   1    -0.427322164736E+03   -0.42732E+03   -0.51678E+00  8800   0.292E+01    0.215E+00
DAV:   2    -0.427340127699E+03   -0.17963E-01   -0.48413E-01  9344   0.115E+01    0.202E+00
DAV:   3    -0.427334828457E+03    0.52992E-02   -0.14251E-01  9168   0.623E+00    0.169E+00
DAV:   4    -0.427337467521E+03   -0.26391E-02   -0.22545E-02  7456   0.165E+00    0.131E+00
DAV:   5    -0.427337367797E+03    0.99724E-04   -0.31023E-03  3680   0.102E+00    0.989E-01
DAV:   6    -0.427337143709E+03    0.22409E-03   -0.18915E-03  2960   0.727E-01    0.750E-01
DAV:   7    -0.427337022404E+03    0.12130E-03   -0.14636E-03  2880   0.569E-01
   1 F= -.42733702E+03 E0= -.42733702E+03  d E =-.266121E-67  mag=    -2.0000
```

These are its levels at every point that was run.

```
 spin component 1
 k-point     1 :       0.0000    0.0000    0.0000
  band No.  band energies     occupation
    219       2.5918      1.00000
    220       2.6701      1.00000
    221       6.6934      0.00000
    222       6.7840      0.00000
 k-point     2 :       0.3333    0.0000    0.0000
  band No.  band energies     occupation
    219       2.5279      1.00000
    220       2.5904      1.00000
    221       6.6888      0.00000
    222       6.6963      0.00000
 k-point     3 :       0.0000    0.5000    0.0000
  band No.  band energies     occupation
    219       2.6399      1.00000
    220       2.6648      1.00000
    221       6.7268      0.00000
    222       6.7743      0.00000
 k-point     4 :       0.3333    0.5000    0.0000
  band No.  band energies     occupation
    219       2.5349      1.00000
    220       2.5802      1.00000
    221       6.6733      0.00000
    222       6.7005      0.00000
 k-point     5 :      -0.2000    0.2500    0.5000
  band No.  band energies     occupation
    219       2.5483      1.00000
    220       2.6108      1.00000
    221       6.6874      0.00000
    222       6.7381      0.00000
 spin component 2
 k-point     1 :       0.0000    0.0000    0.0000
  band No.  band energies     occupation
    221       2.8140      1.00000
    222       2.8427      1.00000
    223       6.7453      0.00000
    224       6.8082      0.00000
 k-point     2 :       0.3333    0.0000    0.0000
  band No.  band energies     occupation
    221       2.6715      1.00000
    222       2.7916      1.00000
    223       6.7608      0.00000
    224       6.7867      0.00000
 k-point     3 :       0.0000    0.5000    0.0000
  band No.  band energies     occupation
    221       2.8728      1.00000
    222       2.8978      1.00000
    223       6.7491      0.00000
    224       6.8237      0.00000
 k-point     4 :       0.3333    0.5000    0.0000
  band No.  band energies     occupation
    221       2.6618      1.00000
    222       2.7703      1.00000
    223       6.7717      0.00000
    224       6.7998      0.00000
 k-point     5 :      -0.2000    0.2500    0.5000
  band No.  band energies     occupation
    221       2.7604      1.00000
    222       2.8855      1.00000
    223       6.7586      0.00000
    224       6.8042      0.00000
```

The valence top lies at (0, 0.5, 0) in spin 2 and the conduction bottom at (0.333, 0.5, 0) in spin 1, so the gap is 6.6733 − 2.8978 = 3.776 eV. Among these points the least direct gap is 3.851 eV, at (0, 0.5, 0). At the same settings the hybrid thus changes the gap by +1.166 eV. Those settings, with no rVV10, a lower cutoff and fewer points, take the gap from r²SCAN+rVV10+U's 2.582 to 2.610 eV, which no error bar here covers. Against the gap of the spectrum's own bands, HSE06's lies 3.7755 − 2.5821 = 1.1934 eV higher. Moving all their empty levels up by that puts their least direct gap at 2.736 + 1.193 = 3.93 eV.

These are the gaps within each spin, from the levels of those two runs.

| Spin | r²SCAN+U (eV) | HSE06 (eV) | Change |
| --- | --- | --- | --- |
| 1 | 2.799 | 4.004 | +1.205 |
| 2 | 2.731 | 3.848 | +1.117 |

For an error bar both were run again on a 2×2×1 mesh. First r²SCAN+U, then HSE06:

```
 spin component 2
 k-point     3 :       0.0000    0.5000    0.0000
  band No.  band energies     occupation
    221       3.6116      1.00000
    222       3.6386      1.00000
    223       6.3733      0.00000
    224       6.4347      0.00000
 spin component 1
 k-point     4 :       0.5000    0.5000    0.0000
  band No.  band energies     occupation
    219       3.2619      1.00000
    220       3.3235      1.00000
    221       6.2166      0.00000
    222       6.2396      0.00000
```

```
 spin component 2
 k-point     3 :       0.0000    0.5000    0.0000
  band No.  band energies     occupation
    221       2.8726      1.00000
    222       2.8974      1.00000
    223       6.7494      0.00000
    224       6.8239      0.00000
 spin component 1
 k-point     4 :       0.5000    0.5000    0.0000
  band No.  band energies     occupation
    219       2.4622      1.00000
    220       2.5453      1.00000
    221       6.6414      0.00000
    222       6.6665      0.00000
```

Here the gaps are 6.2166 − 3.6386 = 2.578 eV and 6.6414 − 2.8974 = 3.744 eV, so the hybrid's change is +1.166 eV. HSE06's gaps on the two meshes differ by |3.7755 − 3.7440| = 0.0315 eV.

Spin–orbit coupling was left out, since without a U no p, d or f shell of arsenic or a heavier element makes up 5% of either band edge.

#### Which transitions are allowed

A transition's oscillator strength along an axis is f = ΔE |r|² / (ħ²/2m), with r the dipole between its two states, read from VASP's file WAVEDER. It is added up over degenerate levels, for one spin. ħ²/2m is 3.810 eV Å². Here and below, physical constants are CODATA's. V1 is the highest filled band and C1 the lowest empty one. Here a transition counts as allowed if f reaches 0.05 along some axis, as forbidden if it stays under 0.001, and as weak in between. These are the lowest at the points of the further run, among those from at most the 11 highest filled bands to at most the 7 lowest empty ones, with r²SCAN+rVV10+U's own energies.

At (0, 0.333, 0):

| ΔE (eV) | Spin | From | To | r² along x, y, z (Å²) | f along x | f along y | f along z | Kind |
| --- | --- | --- | --- | --- | --- | --- | --- | --- |
| 2.736 | 2 | V1 (O p 71% and Cu d 27%) | C1 (Cu d 80% and O p 15%) | 0.0001, 0.0017, 0.0439 | 0.0001 | 0.0012 | 0.0315 | weak |
| 2.795 | 2 | V1 (O p 71% and Cu d 27%) | C2 (Cu d 80% and O p 16%) | 0.0001, 0.0036, 0.0002 | 0.0001 | 0.0026 | 0.0002 | weak |
| 2.818 | 2 | V2 (O p 70% and Cu d 28%) | C1 (Cu d 80% and O p 15%) | 0.0018, 0.0196, 0.0027 | 0.0013 | 0.0145 | 0.0020 | weak |
| 2.842 | 1 | V1 (O p 73% and Cu d 25%) | C1 (Cu d 81% and O p 14%) | 0.0231, 0.0040, 0.0113 | 0.0173 | 0.0030 | 0.0084 | weak |
| 2.877 | 2 | V2 (O p 70% and Cu d 28%) | C2 (Cu d 80% and O p 16%) | 0.0012, 0.0018, 0.0164 | 0.0009 | 0.0013 | 0.0124 | weak |
| 2.878 | 1 | V2 (O p 74% and Cu d 23%) | C1 (Cu d 81% and O p 14%) | 0.0000, 0.0037, 0.0004 | 0.0000 | 0.0028 | 0.0003 | weak |
| 2.891 | 1 | V1 (O p 73% and Cu d 25%) | C2 (Cu d 78% and O p 18%) | 0.0014, 0.0008, 0.0027 | 0.0011 | 0.0006 | 0.0020 | weak |
| 2.900 | 2 | V1 (O p 71% and Cu d 27%) | C3 (Cu d 80% and O p 15%) | 0.0078, 0.0407, 0.0445 | 0.0060 | 0.0310 | 0.0339 | weak |
| 2.927 | 1 | V2 (O p 74% and Cu d 23%) | C2 (Cu d 78% and O p 18%) | 0.0183, 0.0379, 0.0033 | 0.0140 | 0.0291 | 0.0025 | weak |
| 2.946 | 1 | V3 (O p 63% and Cu d 34%) | C1 (Cu d 81% and O p 14%) | 0.0000, 0.0200, 0.0004 | 0.0000 | 0.0155 | 0.0003 | weak |
| 2.951 | 1 | V1 (O p 73% and Cu d 25%) | C3 (Cu d 79% and O p 17%) | 0.0008, 0.0000, 0.0219 | 0.0006 | 0.0000 | 0.0170 | weak |
| 2.982 | 2 | V2 (O p 70% and Cu d 28%) | C3 (Cu d 80% and O p 15%) | 0.0007, 0.0056, 0.0005 | 0.0005 | 0.0044 | 0.0004 | weak |

At (-0.2, 0.25, 0.5):

| ΔE (eV) | Spin | From | To | r² along x, y, z (Å²) | f along x | f along y | f along z | Kind |
| --- | --- | --- | --- | --- | --- | --- | --- | --- |
| 2.763 | 2 | V1 (O p 65% and Cu d 33%) | C1 (Cu d 81% and O p 15%) | 0.0042, 0.0126, 0.0108 | 0.0030 | 0.0091 | 0.0078 | weak |
| 2.801 | 2 | V1 (O p 65% and Cu d 33%) | C2 (Cu d 80% and O p 15%) | 0.0008, 0.0001, 0.0105 | 0.0006 | 0.0001 | 0.0077 | weak |
| 2.874 | 2 | V2 (O p 70% and Cu d 28%) | C1 (Cu d 81% and O p 15%) | 0.0008, 0.0114, 0.0351 | 0.0006 | 0.0086 | 0.0265 | weak |
| 2.887 | 1 | V1 (O p 65% and Cu d 32%) | C1 (Cu d 81% and O p 14%) | 0.0097, 0.0076, 0.0499 | 0.0073 | 0.0058 | 0.0378 | weak |
| 2.912 | 2 | V2 (O p 70% and Cu d 28%) | C2 (Cu d 80% and O p 15%) | 0.0017, 0.0110, 0.0261 | 0.0013 | 0.0084 | 0.0200 | weak |
| 2.917 | 1 | V1 (O p 65% and Cu d 32%) | C2 (Cu d 79% and O p 17%) | 0.0134, 0.0002, 0.0026 | 0.0103 | 0.0001 | 0.0020 | weak |
| 2.921 | 2 | V1 (O p 65% and Cu d 33%) | C3 (Cu d 81% and O p 14%) | 0.0065, 0.0025, 0.0269 | 0.0050 | 0.0019 | 0.0206 | weak |
| 2.933 | 1 | V2 (O p 80% and Cu d 17%) | C1 (Cu d 81% and O p 14%) | 0.0170, 0.0027, 0.0042 | 0.0131 | 0.0021 | 0.0032 | weak |
| 2.959 | 1 | V3 (O p 62% and Cu d 35%) | C1 (Cu d 81% and O p 14%) | 0.0001, 0.0000, 0.0026 | 0.0001 | 0.0000 | 0.0020 | weak |
| 2.963 | 1 | V2 (O p 80% and Cu d 17%) | C2 (Cu d 79% and O p 17%) | 0.0000, 0.0251, 0.0008 | 0.0000 | 0.0195 | 0.0006 | weak |
| 2.983 | 1 | V1 (O p 65% and Cu d 32%) | C3 (Cu d 81% and O p 15%) | 0.0077, 0.0002, 0.0082 | 0.0061 | 0.0001 | 0.0064 | weak |
| 2.989 | 1 | V3 (O p 62% and Cu d 35%) | C2 (Cu d 79% and O p 17%) | 0.0084, 0.0001, 0.0065 | 0.0066 | 0.0001 | 0.0051 | weak |

At (0, 0.5, 0):

| ΔE (eV) | Spin | From | To | r² along x, y, z (Å²) | f along x | f along y | f along z | Kind |
| --- | --- | --- | --- | --- | --- | --- | --- | --- |
| 2.743 | 2 | V1 (O p 74% and Cu d 24%) | C1 (Cu d 80% and O p 15%) | 0.0004, 0.0051, 0.0413 | 0.0003 | 0.0037 | 0.0297 | weak |
| 2.770 | 2 | V2 (O p 68% and Cu d 30%) | C1 (Cu d 80% and O p 15%) | 0.0000, 0.0000, 0.0000 | 0.0000 | 0.0000 | 0.0000 | forbidden |
| 2.805 | 2 | V1 (O p 74% and Cu d 24%) | C2 (Cu d 80% and O p 16%) | 0.0000, 0.0000, 0.0000 | 0.0000 | 0.0000 | 0.0000 | forbidden |
| 2.832 | 2 | V2 (O p 68% and Cu d 30%) | C2 (Cu d 80% and O p 16%) | 0.0011, 0.0072, 0.0361 | 0.0008 | 0.0053 | 0.0268 | weak |
| 2.870 | 1 | V1 (O p 77% and Cu d 20%) | C1 (Cu d 81% and O p 14%) | 0.0352, 0.0265, 0.0024 | 0.0265 | 0.0200 | 0.0018 | weak |
| 2.880 | 1 | V2 (O p 71% and Cu d 27%) | C1 (Cu d 81% and O p 14%) | 0.0000, 0.0000, 0.0000 | 0.0000 | 0.0000 | 0.0000 | forbidden |
| 2.898 | 1 | V1 (O p 77% and Cu d 20%) | C2 (Cu d 78% and O p 18%) | 0.0000, 0.0000, 0.0000 | 0.0000 | 0.0000 | 0.0000 | forbidden |
| 2.909 | 1 | V2 (O p 71% and Cu d 27%) | C2 (Cu d 78% and O p 18%) | 0.0133, 0.0185, 0.0000 | 0.0101 | 0.0141 | 0.0000 | weak |
| 2.909 | 2 | V1 (O p 74% and Cu d 24%) | C3 (Cu d 80% and O p 15%) | 0.0075, 0.1030, 0.0455 | 0.0057 | 0.0787 | 0.0347 | allowed |
| 2.936 | 2 | V2 (O p 68% and Cu d 30%) | C3 (Cu d 80% and O p 15%) | 0.0000, 0.0000, 0.0000 | 0.0000 | 0.0000 | 0.0000 | forbidden |
| 2.967 | 1 | V1 (O p 77% and Cu d 20%) | C3 (Cu d 80% and O p 16%) | 0.0009, 0.0000, 0.0450 | 0.0007 | 0.0000 | 0.0350 | weak |
| 2.972 | 1 | V3+4 (O p 65% and Cu d 32%) | C1 (Cu d 81% and O p 14%) | 0.0037, 0.0155, 0.0007 | 0.0029 | 0.0121 | 0.0006 | weak |

At Γ:

| ΔE (eV) | Spin | From | To | r² along x, y, z (Å²) | f along x | f along y | f along z | Kind |
| --- | --- | --- | --- | --- | --- | --- | --- | --- |
| 2.792 | 2 | V1 (O p 70% and Cu d 28%) | C1 (Cu d 81% and O p 15%) | 0.0029, 0.0318, 0.0034 | 0.0021 | 0.0233 | 0.0025 | weak |
| 2.828 | 2 | V2 (O p 67% and Cu d 31%) | C1 (Cu d 81% and O p 15%) | 0.0000, 0.0000, 0.0000 | 0.0000 | 0.0000 | 0.0000 | forbidden |
| 2.844 | 2 | V1 (O p 70% and Cu d 28%) | C2 (Cu d 80% and O p 16%) | 0.0000, 0.0000, 0.0000 | 0.0000 | 0.0000 | 0.0000 | forbidden |
| 2.847 | 1 | V1 (O p 64% and Cu d 34%) | C1 (Cu d 82% and O p 13%) | 0.0000, 0.0000, 0.0000 | 0.0000 | 0.0000 | 0.0000 | forbidden |
| 2.880 | 2 | V2 (O p 67% and Cu d 31%) | C2 (Cu d 80% and O p 16%) | 0.0008, 0.0372, 0.0531 | 0.0006 | 0.0281 | 0.0401 | weak |
| 2.897 | 1 | V2 (O p 81% and Cu d 17%) | C1 (Cu d 82% and O p 13%) | 0.0000, 0.0000, 0.0000 | 0.0000 | 0.0000 | 0.0000 | forbidden |
| 2.911 | 2 | V3 (O p 71% and Cu d 27%) | C1 (Cu d 81% and O p 15%) | 0.0001, 0.0134, 0.0586 | 0.0001 | 0.0102 | 0.0447 | weak |
| 2.912 | 1 | V1 (O p 64% and Cu d 34%) | C2 (Cu d 78% and O p 18%) | 0.0002, 0.0003, 0.0135 | 0.0002 | 0.0002 | 0.0103 | weak |
| 2.914 | 1 | V3 (O p 70% and Cu d 28%) | C1 (Cu d 82% and O p 13%) | 0.0110, 0.0028, 0.0090 | 0.0084 | 0.0021 | 0.0069 | weak |
| 2.951 | 2 | V1 (O p 70% and Cu d 28%) | C3 (Cu d 81% and O p 14%) | 0.0001, 0.0401, 0.0058 | 0.0000 | 0.0310 | 0.0045 | weak |
| 2.962 | 1 | V1 (O p 64% and Cu d 34%) | C3 (Cu d 79% and O p 17%) | 0.0000, 0.0000, 0.0000 | 0.0000 | 0.0000 | 0.0000 | forbidden |
| 2.962 | 1 | V2 (O p 81% and Cu d 17%) | C2 (Cu d 78% and O p 18%) | 0.0249, 0.0442, 0.0001 | 0.0194 | 0.0344 | 0.0001 | weak |

The lowest transition, at (0, 0.333, 0), goes from O p 71% and Cu d 27% to Cu d 80% and O p 15%. It is weak, with f = 0.032 along z. The lowest allowed one at the points listed lies 0.173 eV higher, at (0, 0.5, 0).

#### The spectrum

These are rows of VASP's imaginary part, every 0.1 eV and then every 0.5, on the 4×3×1 mesh, from just under the gap, before any shift.

```
  frequency dependent IMAGINARY DIELECTRIC FUNCTION (independent particle, no local field effects) density-density
     E(ev)      X         Y         Z
    2.500000    0.000001    0.000012    0.000184
    2.600000    0.000208    0.001183    0.008919
    2.700000    0.010434    0.026458    0.076907
    2.800000    0.127853    0.165424    0.283036
    2.900000    0.411438    0.469426    0.827382
    3.000000    0.666811    0.999347    1.313289
    3.100000    0.882457    1.844094    1.571368
    3.200000    0.931130    2.081814    1.408490
    3.300000    1.111459    1.650494    1.270020
    3.400000    1.375492    1.500936    1.248116
    3.500000    1.490911    1.396491    1.273424
    3.600000    1.448829    1.080558    1.088249
    3.700000    1.332574    0.930131    0.989107
    3.800000    1.131297    0.927089    1.070197
    3.900000    0.942253    1.053981    1.000749
    4.000000    0.876809    1.050930    0.800365
    4.100000    0.857695    0.947482    0.801867
    4.200000    0.729134    0.807650    0.856609
    4.300000    0.578981    0.800566    0.773175
    4.400000    0.563753    0.776439    0.651528
    4.500000    0.468149    0.648626    0.531138
    4.600000    0.398946    0.633772    0.449068
    4.700000    0.402110    0.628867    0.412694
    4.800000    0.368943    0.689542    0.388806
    4.900000    0.377308    0.665977    0.418718
    5.000000    0.424457    0.645532    0.457407
    5.100000    0.493988    0.653993    0.445862
    5.200000    0.520146    0.666013    0.390012
    5.300000    0.492884    0.676427    0.406497
    5.400000    0.513276    0.760561    0.483593
    5.500000    0.553689    0.839474    0.484081
    5.600000    0.585758    0.926234    0.476416
    5.700000    0.642065    0.911644    0.532640
    5.800000    0.703216    0.801021    0.555224
    5.900000    0.721394    0.785423    0.645379
    6.000000    0.650852    0.737272    0.716877
    6.100000    0.591585    0.779116    0.717149
    6.200000    0.622802    0.854650    0.795197
    6.300000    0.654537    0.818031    0.822066
    6.400000    0.684689    0.734646    0.740887
    6.500000    0.782848    0.795614    0.621325
    6.600000    0.769114    0.849250    0.541572
    6.700000    0.819173    0.826149    0.582223
    6.800000    0.872788    0.866058    0.686890
    6.900000    0.851833    0.789890    0.717906
    7.000000    0.789779    0.754372    0.725464
    7.100000    0.870235    0.928661    0.791349
    7.200000    0.885916    1.081527    0.873569
    7.300000    0.885598    1.080486    0.796759
    7.400000    1.013504    1.115747    0.852001
    7.500000    1.093001    1.280297    0.979697
    7.600000    1.123299    1.484147    1.134078
    7.700000    1.180277    1.531798    1.183684
    7.800000    1.180283    1.522808    1.208619
    7.900000    1.267533    1.532189    1.276663
    8.000000    1.396736    1.635785    1.473397
    8.100000    1.562884    1.705804    1.706769
    8.200000    1.742037    1.795522    1.770738
    8.300000    1.752018    1.914709    1.744886
    8.400000    1.826202    1.964327    1.780320
    8.500000    1.844537    2.004948    1.806633
    8.600000    1.919386    2.161751    1.887360
    8.700000    2.031497    2.239906    1.915221
    8.800000    2.202758    2.306940    1.902913
    8.900000    2.553209    2.427418    2.014499
    9.000000    2.720735    2.642433    2.226314
    9.100000    2.655168    2.630404    2.294305
    9.200000    2.700835    2.623410    2.463918
    9.300000    2.751400    2.670467    2.461447
    9.400000    2.803748    2.502032    2.486417
    9.500000    2.932683    2.420722    2.609427
    9.600000    3.077336    2.493031    2.576207
    9.700000    3.060024    2.633513    2.573695
    9.800000    3.017528    2.532470    2.619507
    9.900000    3.078123    2.528664    2.738932
   10.000000    3.132669    2.732823    2.875406
   10.100000    3.081362    2.762017    2.736510
   10.200000    3.131963    2.729289    2.641908
   10.300000    3.128634    2.652844    2.548124
   10.400000    3.104856    2.685710    2.523943
   10.500000    3.140782    2.725055    2.544488
   10.600000    3.149215    2.695796    2.585384
   10.700000    3.159374    2.753668    2.610647
   10.800000    3.347847    2.713646    2.642992
   10.900000    3.393727    2.765915    2.724677
   11.000000    3.276392    2.800943    2.795951
   11.100000    3.249076    2.876016    2.851543
   11.200000    3.358080    3.102799    2.875173
   11.300000    3.376856    3.100522    2.879184
   11.400000    3.228021    3.052831    3.004508
   11.500000    3.217744    3.190063    3.112161
   11.600000    3.189297    3.239154    3.159562
   11.700000    3.173812    3.203741    3.209948
   11.800000    3.165784    3.194981    3.310277
   11.900000    3.095829    3.231430    3.188244
   12.000000    2.979169    3.293428    3.122924
   12.100000    2.894891    3.263820    3.055874
   12.200000    2.864472    3.105338    2.956702
   12.300000    2.859626    3.064447    2.967421
   12.400000    2.873304    3.102916    2.849948
   12.500000    2.821762    3.034957    2.754819
   12.600000    2.752553    3.009213    2.834661
   12.700000    2.778702    3.065345    2.805520
   13.000000    2.892457    2.967315    2.939627
   13.500000    2.744752    2.612438    2.752504
   14.000000    2.679445    2.300153    2.419569
   14.500000    2.342605    2.145572    2.516431
   15.000000    2.322145    2.158624    2.349101
   15.500000    2.129727    2.109454    2.204690
   16.000000    2.145971    2.066647    2.001636
   16.500000    2.059600    2.019441    2.069893
   17.000000    2.240657    2.211276    2.081361
   17.500000    2.280986    2.361170    2.169457
   18.000000    2.170597    2.193965    2.132945
   18.500000    2.036945    1.957125    1.926737
   19.000000    1.903619    1.922132    1.887791
   19.500000    1.722194    1.960889    1.716459
   20.000000    1.554310    1.720143    1.655801
   20.500000    1.439016    1.546387    1.516679
   21.000000    1.324419    1.373982    1.374089
   21.500000    1.158906    1.225386    1.253495
   22.000000    1.013012    1.071725    1.085999
   22.500000    0.957332    0.941622    0.978411
   23.000000    0.868369    0.900097    0.863742
   23.500000    0.759891    0.800285    0.838142
```

Every transition under 30 eV was moved up by the 1.193 eV that brings the gap to HSE06's, with its dipole kept, and ε₁ was found again. That takes the mean static permittivity from 3.23 to 2.97, with principal values from 2.89 to 3.02.

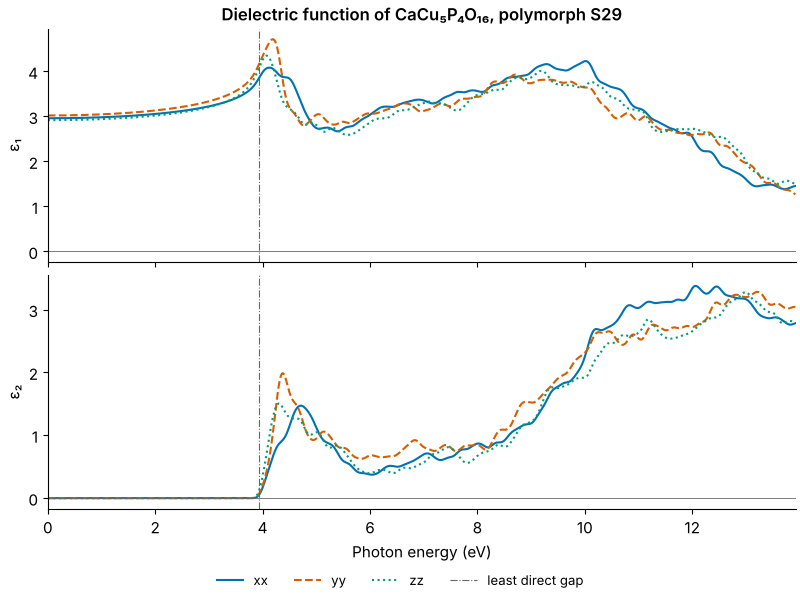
The real (top) and imaginary (bottom) diagonal parts of the dielectric tensor from independent transitions in r²SCAN+rVV10+U, moved up by 1.19 eV to HSE06's gap, smoothed by 0.05 eV.

The table gives the tensor that results, in the axes above, each value as a mean over 0.02 eV. The complex index is n + ik = √ε, the absorption coefficient is α = 4πk/λ, and the reflectance face on is |(√ε − 1)/(√ε + 1)|². In the table n, k and α are those of the mean of the tensor's diagonal, and R is the mean over its three principal polarisations.

| Energy (eV) | ε₁ xx | ε₁ yy | ε₁ zz | ε₁ xy | ε₁ xz | ε₁ yz | ε₂ xx | ε₂ yy | ε₂ zz | ε₂ xy | ε₂ xz | ε₂ yz | n | k | α (1/µm) | R (%) |
| --- | --- | --- | --- | --- | --- | --- | --- | --- | --- | --- | --- | --- | --- | --- | --- | --- |
| 0.0 | 2.96 | 3.02 | 2.92 | 0.00 | -0.04 | 0.01 | 0.00 | 0.00 | 0.00 | 0.00 | 0.00 | 0.00 | 1.722 | 0.000 | 0.00 | 7.0 |
| 0.5 | 2.96 | 3.03 | 2.92 | 0.00 | -0.04 | 0.02 | 0.00 | 0.00 | 0.00 | 0.00 | 0.00 | 0.00 | 1.724 | 0.000 | 0.00 | 7.1 |
| 1.0 | 2.98 | 3.05 | 2.94 | 0.00 | -0.05 | 0.02 | 0.00 | 0.00 | 0.00 | 0.00 | 0.00 | 0.00 | 1.729 | 0.000 | 0.00 | 7.1 |
| 1.5 | 3.01 | 3.08 | 2.97 | 0.00 | -0.05 | 0.02 | 0.00 | 0.00 | 0.00 | 0.00 | 0.00 | 0.00 | 1.738 | 0.000 | 0.00 | 7.3 |
| 2.0 | 3.06 | 3.13 | 3.02 | 0.00 | -0.06 | 0.02 | 0.00 | 0.00 | 0.00 | 0.00 | 0.00 | 0.00 | 1.752 | 0.000 | 0.00 | 7.5 |
| 2.5 | 3.12 | 3.21 | 3.09 | 0.00 | -0.07 | 0.02 | 0.00 | 0.00 | 0.00 | 0.00 | 0.00 | 0.00 | 1.772 | 0.000 | 0.00 | 7.8 |
| 3.0 | 3.22 | 3.34 | 3.21 | 0.00 | -0.08 | 0.03 | 0.00 | 0.00 | 0.00 | 0.00 | 0.00 | 0.00 | 1.804 | 0.000 | 0.00 | 8.2 |
| 3.1 | 3.25 | 3.37 | 3.24 | 0.00 | -0.09 | 0.03 | 0.00 | 0.00 | 0.00 | 0.00 | 0.00 | 0.00 | 1.813 | 0.000 | 0.00 | 8.3 |
| 3.2 | 3.28 | 3.41 | 3.28 | -0.01 | -0.09 | 0.03 | 0.00 | 0.00 | 0.00 | 0.00 | 0.00 | 0.00 | 1.822 | 0.000 | 0.00 | 8.5 |
| 3.3 | 3.32 | 3.45 | 3.32 | -0.01 | -0.10 | 0.03 | 0.00 | 0.00 | 0.00 | 0.00 | 0.00 | 0.00 | 1.833 | 0.000 | 0.00 | 8.6 |
| 3.4 | 3.36 | 3.50 | 3.37 | -0.01 | -0.10 | 0.04 | 0.00 | 0.00 | 0.00 | 0.00 | 0.00 | 0.00 | 1.846 | 0.000 | 0.00 | 8.8 |
| 3.5 | 3.40 | 3.56 | 3.43 | -0.01 | -0.11 | 0.04 | 0.00 | 0.00 | 0.00 | 0.00 | 0.00 | 0.00 | 1.861 | 0.000 | 0.00 | 9.1 |
| 3.6 | 3.46 | 3.64 | 3.50 | -0.01 | -0.12 | 0.05 | 0.00 | 0.00 | 0.00 | 0.00 | 0.00 | 0.00 | 1.879 | 0.000 | 0.00 | 9.3 |
| 3.7 | 3.53 | 3.73 | 3.60 | -0.01 | -0.13 | 0.05 | 0.00 | 0.00 | 0.00 | 0.00 | 0.00 | 0.00 | 1.903 | 0.000 | 0.00 | 9.7 |
| 3.8 | 3.63 | 3.86 | 3.75 | -0.01 | -0.14 | 0.06 | 0.00 | 0.00 | 0.00 | 0.00 | 0.00 | 0.00 | 1.935 | 0.000 | 0.00 | 10.1 |
| 3.9 | 3.78 | 4.07 | 3.97 | -0.02 | -0.16 | 0.09 | 0.00 | 0.00 | 0.00 | 0.00 | 0.00 | 0.00 | 1.985 | 0.000 | 0.00 | 10.9 |
| 4.0 | 4.00 | 4.34 | 4.27 | -0.05 | -0.19 | 0.11 | 0.15 | 0.18 | 0.31 | 0.01 | 0.03 | 0.02 | 2.052 | 0.052 | 2.11 | 11.9 |
| 4.1 | 4.09 | 4.60 | 4.39 | -0.09 | -0.27 | 0.16 | 0.43 | 0.50 | 0.87 | -0.04 | 0.04 | -0.01 | 2.093 | 0.144 | 5.97 | 12.7 |
| 4.2 | 4.07 | 4.78 | 4.10 | -0.05 | -0.41 | 0.34 | 0.69 | 1.06 | 1.34 | -0.13 | -0.03 | 0.15 | 2.092 | 0.246 | 10.48 | 13.0 |
| 4.3 | 3.92 | 4.44 | 3.61 | 0.05 | -0.40 | 0.13 | 0.88 | 1.87 | 1.56 | -0.15 | -0.25 | 0.48 | 2.028 | 0.354 | 15.41 | 12.7 |
| 4.4 | 3.87 | 3.55 | 3.25 | 0.11 | -0.30 | -0.14 | 0.93 | 2.05 | 1.39 | -0.07 | -0.30 | 0.37 | 1.924 | 0.378 | 16.87 | 11.7 |
| 4.5 | 3.87 | 3.16 | 3.18 | 0.12 | -0.28 | -0.19 | 1.13 | 1.64 | 1.28 | -0.04 | -0.36 | 0.31 | 1.879 | 0.359 | 16.39 | 10.9 |
| 4.6 | 3.66 | 3.07 | 3.09 | 0.14 | -0.21 | -0.32 | 1.40 | 1.52 | 1.26 | 0.06 | -0.44 | 0.24 | 1.848 | 0.377 | 17.58 | 10.6 |
| 4.7 | 3.35 | 2.83 | 2.92 | 0.00 | -0.09 | -0.39 | 1.49 | 1.38 | 1.27 | 0.10 | -0.53 | 0.11 | 1.784 | 0.387 | 18.44 | 9.8 |
| 4.8 | 3.07 | 2.79 | 2.78 | 0.02 | 0.10 | -0.40 | 1.43 | 1.06 | 1.06 | -0.02 | -0.47 | -0.06 | 1.732 | 0.341 | 16.61 | 8.7 |
| 4.9 | 2.86 | 2.93 | 2.88 | 0.08 | 0.15 | -0.31 | 1.32 | 0.92 | 0.99 | 0.06 | -0.36 | -0.22 | 1.728 | 0.312 | 15.48 | 8.4 |
| 5.0 | 2.72 | 3.06 | 2.83 | -0.01 | 0.14 | -0.14 | 1.11 | 0.93 | 1.07 | 0.10 | -0.27 | -0.28 | 1.720 | 0.301 | 15.27 | 8.2 |
| 5.1 | 2.73 | 3.03 | 2.65 | -0.11 | 0.12 | 0.00 | 0.94 | 1.07 | 0.99 | 0.04 | -0.27 | -0.22 | 1.700 | 0.294 | 15.20 | 7.9 |
| 5.2 | 2.76 | 2.88 | 2.68 | -0.08 | 0.14 | 0.00 | 0.88 | 1.04 | 0.79 | -0.12 | -0.24 | -0.09 | 1.687 | 0.268 | 14.13 | 7.5 |
| 5.3 | 2.72 | 2.81 | 2.77 | 0.09 | 0.11 | -0.04 | 0.85 | 0.93 | 0.81 | -0.12 | -0.23 | -0.13 | 1.683 | 0.257 | 13.82 | 7.4 |
| 5.4 | 2.65 | 2.83 | 2.69 | 0.13 | 0.15 | 0.04 | 0.71 | 0.80 | 0.85 | -0.01 | -0.28 | -0.10 | 1.667 | 0.237 | 12.96 | 7.1 |
| 5.5 | 2.73 | 2.90 | 2.60 | 0.11 | 0.22 | -0.02 | 0.57 | 0.80 | 0.76 | 0.03 | -0.25 | -0.03 | 1.670 | 0.213 | 11.90 | 7.0 |
| 5.6 | 2.78 | 2.84 | 2.58 | 0.10 | 0.26 | -0.05 | 0.56 | 0.77 | 0.64 | 0.08 | -0.19 | -0.08 | 1.665 | 0.197 | 11.21 | 6.8 |
| 5.7 | 2.79 | 2.89 | 2.62 | 0.05 | 0.26 | -0.04 | 0.46 | 0.65 | 0.53 | 0.11 | -0.13 | -0.10 | 1.671 | 0.164 | 9.45 | 6.7 |
| 5.8 | 2.90 | 2.97 | 2.70 | 0.00 | 0.25 | -0.03 | 0.40 | 0.63 | 0.44 | 0.10 | -0.05 | -0.12 | 1.696 | 0.144 | 8.48 | 6.9 |
| 5.9 | 2.97 | 3.05 | 2.78 | 0.00 | 0.18 | -0.01 | 0.40 | 0.63 | 0.41 | 0.06 | -0.03 | -0.12 | 1.719 | 0.139 | 8.34 | 7.2 |
| 6.0 | 3.03 | 3.07 | 2.87 | 0.03 | 0.15 | -0.01 | 0.37 | 0.69 | 0.39 | 0.06 | -0.04 | -0.13 | 1.735 | 0.139 | 8.47 | 7.5 |
| 6.1 | 3.13 | 3.06 | 2.94 | 0.01 | 0.15 | 0.01 | 0.38 | 0.67 | 0.42 | 0.10 | -0.06 | -0.17 | 1.750 | 0.140 | 8.65 | 7.7 |
| 6.2 | 3.21 | 3.10 | 2.96 | -0.02 | 0.15 | 0.09 | 0.43 | 0.65 | 0.46 | 0.08 | -0.06 | -0.18 | 1.764 | 0.145 | 9.11 | 7.9 |
| 6.3 | 3.22 | 3.15 | 2.96 | 0.00 | 0.17 | 0.15 | 0.50 | 0.66 | 0.44 | 0.09 | -0.04 | -0.13 | 1.770 | 0.151 | 9.63 | 8.0 |
| 6.4 | 3.21 | 3.18 | 3.01 | -0.04 | 0.14 | 0.16 | 0.52 | 0.67 | 0.39 | 0.12 | -0.01 | -0.07 | 1.776 | 0.148 | 9.60 | 8.1 |
| 6.5 | 3.23 | 3.26 | 3.12 | -0.07 | 0.12 | 0.14 | 0.49 | 0.68 | 0.41 | 0.08 | -0.03 | -0.01 | 1.796 | 0.147 | 9.69 | 8.4 |
| 6.6 | 3.30 | 3.29 | 3.14 | -0.06 | 0.14 | 0.11 | 0.52 | 0.77 | 0.49 | 0.07 | -0.03 | 0.01 | 1.808 | 0.163 | 10.93 | 8.6 |
| 6.7 | 3.32 | 3.29 | 3.14 | -0.07 | 0.14 | 0.09 | 0.56 | 0.84 | 0.48 | 0.08 | -0.01 | 0.03 | 1.811 | 0.172 | 11.70 | 8.7 |
| 6.8 | 3.36 | 3.24 | 3.21 | -0.09 | 0.12 | 0.07 | 0.59 | 0.93 | 0.48 | 0.05 | -0.01 | 0.04 | 1.817 | 0.183 | 12.58 | 8.8 |
| 6.9 | 3.38 | 3.11 | 3.26 | -0.08 | 0.15 | 0.03 | 0.64 | 0.91 | 0.53 | 0.05 | -0.03 | 0.05 | 1.812 | 0.192 | 13.41 | 8.8 |
| 7.0 | 3.36 | 3.12 | 3.29 | -0.11 | 0.17 | 0.00 | 0.70 | 0.80 | 0.56 | 0.05 | 0.03 | 0.01 | 1.815 | 0.189 | 13.39 | 8.8 |
| 7.1 | 3.30 | 3.15 | 3.35 | -0.10 | 0.12 | 0.01 | 0.72 | 0.78 | 0.65 | 0.00 | 0.06 | -0.02 | 1.818 | 0.197 | 14.21 | 8.9 |
| 7.2 | 3.28 | 3.21 | 3.29 | -0.07 | 0.11 | 0.02 | 0.65 | 0.74 | 0.72 | 0.02 | 0.04 | -0.02 | 1.816 | 0.193 | 14.10 | 8.8 |
| 7.3 | 3.35 | 3.29 | 3.30 | -0.12 | 0.11 | 0.02 | 0.59 | 0.79 | 0.73 | 0.03 | 0.06 | -0.02 | 1.831 | 0.193 | 14.25 | 9.0 |
| 7.4 | 3.44 | 3.27 | 3.27 | -0.13 | 0.07 | 0.03 | 0.63 | 0.86 | 0.80 | -0.04 | 0.07 | -0.02 | 1.835 | 0.208 | 15.61 | 9.2 |
| 7.5 | 3.46 | 3.21 | 3.18 | -0.08 | 0.09 | 0.01 | 0.65 | 0.81 | 0.81 | -0.04 | 0.03 | 0.00 | 1.824 | 0.208 | 15.81 | 9.0 |
| 7.6 | 3.55 | 3.30 | 3.12 | -0.09 | 0.11 | -0.01 | 0.69 | 0.72 | 0.73 | -0.03 | 0.13 | -0.06 | 1.834 | 0.195 | 14.99 | 9.1 |
| 7.7 | 3.54 | 3.40 | 3.15 | -0.08 | -0.03 | 0.04 | 0.78 | 0.80 | 0.61 | -0.07 | 0.15 | -0.04 | 1.845 | 0.198 | 15.48 | 9.3 |
| 7.8 | 3.54 | 3.39 | 3.29 | -0.02 | -0.10 | -0.01 | 0.77 | 0.85 | 0.55 | -0.07 | 0.03 | -0.04 | 1.856 | 0.194 | 15.34 | 9.4 |
| 7.9 | 3.59 | 3.41 | 3.42 | -0.01 | -0.04 | 0.01 | 0.83 | 0.83 | 0.59 | 0.00 | -0.05 | -0.09 | 1.875 | 0.200 | 15.98 | 9.7 |
| 8.0 | 3.56 | 3.44 | 3.49 | -0.08 | 0.01 | 0.05 | 0.88 | 0.87 | 0.68 | 0.03 | -0.04 | -0.09 | 1.882 | 0.214 | 17.39 | 9.9 |
| 8.1 | 3.53 | 3.45 | 3.49 | -0.14 | 0.01 | 0.08 | 0.85 | 0.78 | 0.73 | -0.04 | -0.02 | -0.08 | 1.880 | 0.210 | 17.21 | 9.8 |
| 8.2 | 3.61 | 3.66 | 3.53 | -0.05 | 0.01 | 0.06 | 0.78 | 0.77 | 0.74 | -0.11 | -0.04 | -0.05 | 1.908 | 0.200 | 16.63 | 10.2 |
| 8.3 | 3.71 | 3.79 | 3.61 | -0.04 | 0.06 | 0.06 | 0.87 | 0.94 | 0.79 | -0.04 | -0.01 | -0.09 | 1.937 | 0.224 | 18.82 | 10.7 |
| 8.4 | 3.71 | 3.76 | 3.58 | -0.06 | -0.01 | 0.10 | 0.89 | 1.09 | 0.87 | -0.07 | 0.07 | -0.09 | 1.935 | 0.245 | 20.90 | 10.8 |
| 8.5 | 3.82 | 3.73 | 3.62 | -0.02 | -0.11 | 0.13 | 0.90 | 1.08 | 0.80 | -0.08 | -0.02 | -0.07 | 1.944 | 0.238 | 20.52 | 10.9 |
| 8.6 | 3.88 | 3.86 | 3.77 | 0.01 | -0.05 | 0.16 | 1.02 | 1.11 | 0.85 | -0.07 | -0.10 | -0.03 | 1.975 | 0.252 | 22.00 | 11.4 |
| 8.7 | 3.87 | 3.95 | 3.86 | 0.03 | -0.06 | 0.11 | 1.09 | 1.29 | 0.99 | -0.02 | -0.10 | 0.01 | 1.993 | 0.282 | 24.84 | 11.8 |
| 8.8 | 3.90 | 3.88 | 3.86 | -0.01 | -0.06 | 0.12 | 1.13 | 1.50 | 1.14 | 0.06 | -0.17 | -0.05 | 1.995 | 0.315 | 28.07 | 12.0 |
| 8.9 | 3.91 | 3.75 | 3.82 | -0.13 | 0.01 | 0.18 | 1.18 | 1.54 | 1.19 | 0.02 | -0.24 | 0.04 | 1.983 | 0.329 | 29.64 | 12.0 |
| 9.0 | 3.98 | 3.73 | 3.86 | -0.08 | 0.12 | 0.08 | 1.17 | 1.52 | 1.21 | -0.06 | -0.24 | 0.05 | 1.990 | 0.326 | 29.78 | 12.1 |
| 9.1 | 4.10 | 3.79 | 3.96 | -0.12 | 0.18 | 0.09 | 1.28 | 1.53 | 1.28 | -0.01 | -0.19 | 0.01 | 2.017 | 0.339 | 31.26 | 12.5 |
| 9.2 | 4.14 | 3.82 | 4.04 | -0.17 | 0.22 | 0.08 | 1.42 | 1.64 | 1.49 | -0.12 | -0.11 | 0.04 | 2.033 | 0.373 | 34.79 | 12.9 |
| 9.3 | 4.18 | 3.82 | 3.93 | -0.11 | 0.15 | 0.02 | 1.57 | 1.72 | 1.73 | -0.20 | -0.05 | 0.00 | 2.036 | 0.411 | 38.73 | 13.2 |
| 9.4 | 4.10 | 3.82 | 3.75 | -0.02 | 0.13 | 0.09 | 1.73 | 1.81 | 1.77 | -0.24 | -0.09 | -0.10 | 2.020 | 0.439 | 41.78 | 13.3 |
| 9.5 | 4.05 | 3.78 | 3.71 | 0.10 | 0.15 | 0.19 | 1.77 | 1.91 | 1.74 | -0.20 | -0.15 | -0.03 | 2.012 | 0.449 | 43.23 | 13.3 |
| 9.6 | 4.02 | 3.74 | 3.69 | 0.11 | 0.27 | 0.15 | 1.84 | 1.96 | 1.78 | -0.10 | -0.12 | 0.03 | 2.008 | 0.463 | 45.05 | 13.3 |
| 9.7 | 4.02 | 3.78 | 3.70 | 0.12 | 0.28 | 0.17 | 1.84 | 2.01 | 1.81 | -0.04 | -0.02 | -0.01 | 2.013 | 0.468 | 46.01 | 13.4 |
| 9.8 | 4.11 | 3.75 | 3.68 | 0.06 | 0.23 | 0.23 | 1.92 | 2.18 | 1.89 | 0.06 | 0.03 | 0.05 | 2.023 | 0.494 | 49.04 | 13.8 |
| 9.9 | 4.16 | 3.67 | 3.64 | -0.10 | 0.22 | 0.20 | 2.04 | 2.24 | 1.92 | 0.05 | 0.02 | 0.14 | 2.021 | 0.512 | 51.33 | 13.9 |
| 10.0 | 4.25 | 3.63 | 3.65 | -0.14 | 0.24 | 0.11 | 2.23 | 2.31 | 1.90 | -0.12 | 0.03 | 0.19 | 2.031 | 0.528 | 53.56 | 14.2 |
| 10.1 | 4.18 | 3.65 | 3.79 | -0.03 | 0.25 | 0.07 | 2.56 | 2.44 | 2.01 | -0.19 | 0.08 | 0.15 | 2.050 | 0.570 | 58.37 | 14.8 |
| 10.2 | 3.88 | 3.49 | 3.72 | 0.00 | 0.23 | 0.03 | 2.72 | 2.65 | 2.23 | -0.18 | 0.14 | 0.16 | 2.022 | 0.626 | 64.73 | 15.1 |
| 10.3 | 3.75 | 3.28 | 3.67 | 0.07 | 0.17 | 0.00 | 2.66 | 2.63 | 2.31 | -0.24 | 0.21 | 0.12 | 1.992 | 0.635 | 66.31 | 14.9 |
| 10.4 | 3.71 | 3.21 | 3.55 | 0.18 | 0.03 | -0.04 | 2.71 | 2.64 | 2.47 | -0.15 | 0.21 | 0.12 | 1.981 | 0.658 | 69.35 | 15.0 |
| 10.5 | 3.65 | 3.02 | 3.41 | 0.16 | -0.01 | -0.08 | 2.74 | 2.66 | 2.46 | -0.05 | 0.06 | 0.03 | 1.952 | 0.671 | 71.38 | 14.8 |
| 10.6 | 3.63 | 2.94 | 3.41 | 0.09 | 0.07 | -0.03 | 2.81 | 2.50 | 2.50 | 0.01 | 0.05 | -0.03 | 1.942 | 0.670 | 72.03 | 14.7 |
| 10.7 | 3.58 | 3.01 | 3.29 | -0.01 | 0.00 | 0.00 | 2.95 | 2.42 | 2.61 | -0.07 | 0.03 | -0.06 | 1.940 | 0.686 | 74.41 | 14.8 |
| 10.8 | 3.39 | 3.10 | 3.16 | 0.06 | 0.09 | 0.05 | 3.08 | 2.50 | 2.58 | -0.18 | -0.09 | -0.11 | 1.928 | 0.706 | 77.24 | 15.0 |
| 10.9 | 3.21 | 2.98 | 3.17 | 0.19 | 0.20 | 0.15 | 3.05 | 2.64 | 2.58 | -0.19 | -0.01 | -0.11 | 1.908 | 0.722 | 79.79 | 15.0 |
| 11.0 | 3.18 | 2.88 | 3.12 | 0.26 | 0.16 | 0.22 | 3.01 | 2.52 | 2.62 | -0.07 | 0.02 | -0.06 | 1.891 | 0.718 | 80.10 | 14.8 |
| 11.1 | 3.14 | 3.02 | 3.13 | 0.26 | 0.24 | 0.24 | 3.08 | 2.53 | 2.76 | -0.03 | 0.03 | 0.04 | 1.906 | 0.732 | 82.39 | 15.1 |
| 11.2 | 3.00 | 2.97 | 2.85 | 0.29 | 0.20 | 0.21 | 3.14 | 2.74 | 2.88 | 0.09 | 0.16 | 0.08 | 1.882 | 0.776 | 88.14 | 15.5 |
| 11.3 | 2.91 | 2.79 | 2.69 | 0.18 | 0.14 | 0.18 | 3.09 | 2.76 | 2.72 | 0.20 | 0.11 | 0.11 | 1.843 | 0.775 | 88.73 | 15.1 |
| 11.4 | 2.85 | 2.71 | 2.65 | 0.04 | 0.20 | 0.17 | 3.12 | 2.72 | 2.63 | 0.17 | 0.16 | 0.12 | 1.826 | 0.773 | 89.29 | 14.9 |
| 11.5 | 2.80 | 2.69 | 2.67 | 0.01 | 0.11 | 0.12 | 3.12 | 2.65 | 2.55 | 0.05 | 0.21 | 0.13 | 1.817 | 0.763 | 88.98 | 14.6 |
| 11.6 | 2.72 | 2.71 | 2.69 | 0.12 | 0.09 | 0.13 | 3.11 | 2.70 | 2.53 | 0.02 | 0.13 | 0.05 | 1.816 | 0.766 | 90.10 | 14.7 |
| 11.7 | 2.70 | 2.63 | 2.72 | 0.12 | 0.15 | 0.25 | 3.16 | 2.72 | 2.55 | 0.13 | 0.16 | 0.09 | 1.812 | 0.775 | 91.96 | 14.8 |
| 11.8 | 2.60 | 2.64 | 2.72 | 0.04 | 0.14 | 0.23 | 3.14 | 2.69 | 2.58 | 0.12 | 0.24 | 0.24 | 1.805 | 0.777 | 92.95 | 14.7 |
| 11.9 | 2.66 | 2.60 | 2.71 | 0.08 | 0.04 | 0.13 | 3.17 | 2.76 | 2.61 | 0.09 | 0.29 | 0.25 | 1.809 | 0.786 | 94.82 | 14.9 |
| 12.0 | 2.57 | 2.58 | 2.73 | 0.05 | -0.04 | 0.10 | 3.36 | 2.71 | 2.65 | 0.17 | 0.24 | 0.25 | 1.809 | 0.803 | 97.64 | 15.2 |
| 12.1 | 2.33 | 2.62 | 2.71 | -0.05 | -0.05 | 0.04 | 3.38 | 2.77 | 2.74 | 0.14 | 0.20 | 0.24 | 1.798 | 0.824 | 101.04 | 15.5 |
| 12.2 | 2.22 | 2.59 | 2.66 | -0.02 | -0.06 | 0.03 | 3.27 | 2.80 | 2.79 | 0.04 | 0.18 | 0.18 | 1.782 | 0.829 | 102.48 | 15.5 |
| 12.3 | 2.23 | 2.67 | 2.61 | 0.05 | -0.09 | 0.06 | 3.24 | 2.88 | 2.85 | 0.10 | 0.15 | 0.16 | 1.790 | 0.835 | 104.16 | 15.6 |
| 12.4 | 2.17 | 2.57 | 2.53 | 0.00 | -0.08 | 0.08 | 3.36 | 3.12 | 2.88 | 0.14 | 0.11 | 0.17 | 1.785 | 0.873 | 109.73 | 16.2 |
| 12.5 | 1.95 | 2.34 | 2.55 | -0.02 | -0.06 | 0.09 | 3.37 | 3.10 | 2.88 | 0.16 | 0.09 | 0.18 | 1.752 | 0.889 | 112.61 | 16.3 |
| 12.6 | 1.86 | 2.36 | 2.54 | -0.10 | -0.06 | 0.12 | 3.23 | 3.06 | 3.02 | 0.18 | 0.08 | 0.22 | 1.745 | 0.889 | 113.51 | 16.2 |
| 12.7 | 1.83 | 2.31 | 2.41 | -0.18 | -0.04 | 0.10 | 3.22 | 3.19 | 3.12 | 0.11 | 0.06 | 0.24 | 1.738 | 0.914 | 117.67 | 16.6 |
| 12.8 | 1.76 | 2.16 | 2.30 | -0.17 | -0.03 | 0.13 | 3.18 | 3.25 | 3.16 | 0.02 | 0.10 | 0.31 | 1.715 | 0.932 | 120.93 | 16.8 |
| 12.9 | 1.71 | 2.02 | 2.21 | -0.14 | -0.10 | 0.05 | 3.18 | 3.22 | 3.21 | 0.00 | 0.11 | 0.38 | 1.695 | 0.945 | 123.50 | 16.9 |
| 13.0 | 1.61 | 1.96 | 2.00 | -0.15 | -0.10 | -0.02 | 3.18 | 3.19 | 3.31 | -0.04 | 0.01 | 0.39 | 1.670 | 0.966 | 127.25 | 17.2 |
| 13.1 | 1.48 | 1.92 | 1.80 | -0.13 | -0.03 | -0.10 | 3.09 | 3.23 | 3.18 | -0.08 | 0.00 | 0.36 | 1.635 | 0.968 | 128.57 | 17.0 |
| 13.2 | 1.43 | 1.78 | 1.76 | -0.10 | -0.02 | -0.13 | 2.96 | 3.29 | 3.12 | -0.14 | 0.03 | 0.33 | 1.611 | 0.969 | 129.67 | 16.9 |
| 13.3 | 1.47 | 1.59 | 1.64 | -0.01 | -0.03 | -0.16 | 2.89 | 3.26 | 3.05 | -0.15 | 0.02 | 0.30 | 1.583 | 0.968 | 130.54 | 16.8 |
| 13.4 | 1.48 | 1.50 | 1.63 | 0.03 | -0.03 | -0.14 | 2.86 | 3.09 | 2.95 | -0.13 | 0.01 | 0.29 | 1.562 | 0.951 | 129.10 | 16.3 |
| 13.5 | 1.49 | 1.55 | 1.58 | 0.08 | -0.01 | -0.22 | 2.87 | 3.07 | 2.97 | -0.09 | 0.00 | 0.32 | 1.564 | 0.950 | 130.04 | 16.4 |
| 13.6 | 1.42 | 1.45 | 1.47 | 0.11 | 0.02 | -0.30 | 2.88 | 3.11 | 2.84 | -0.04 | 0.00 | 0.23 | 1.538 | 0.957 | 131.87 | 16.5 |
| 13.7 | 1.38 | 1.37 | 1.57 | 0.09 | 0.02 | -0.25 | 2.82 | 3.03 | 2.76 | 0.04 | 0.02 | 0.14 | 1.525 | 0.941 | 130.70 | 16.1 |
| 13.8 | 1.40 | 1.37 | 1.57 | 0.02 | 0.04 | -0.22 | 2.75 | 3.01 | 2.83 | 0.04 | 0.02 | 0.17 | 1.525 | 0.938 | 131.16 | 16.0 |
| 13.9 | 1.46 | 1.27 | 1.50 | 0.00 | 0.04 | -0.28 | 2.78 | 3.05 | 2.80 | 0.03 | 0.04 | 0.17 | 1.519 | 0.947 | 133.45 | 16.2 |
| 14.0 | 1.45 | 1.18 | 1.55 | -0.03 | 0.03 | -0.31 | 2.86 | 2.95 | 2.76 | 0.01 | 0.04 | 0.06 | 1.511 | 0.946 | 134.18 | 16.2 |
| 14.5 | 1.14 | 0.80 | 1.20 | 0.03 | 0.05 | -0.19 | 2.63 | 2.69 | 2.78 | -0.07 | 0.07 | 0.03 | 1.404 | 0.962 | 141.44 | 16.4 |
| 15.0 | 1.00 | 0.84 | 0.97 | 0.02 | 0.01 | -0.22 | 2.62 | 2.32 | 2.46 | 0.00 | 0.00 | 0.07 | 1.336 | 0.923 | 140.32 | 15.4 |
| 15.5 | 0.81 | 0.88 | 1.01 | 0.09 | 0.01 | -0.15 | 2.40 | 2.17 | 2.48 | -0.01 | 0.07 | -0.09 | 1.307 | 0.899 | 141.28 | 14.8 |
| 16.0 | 0.78 | 0.87 | 0.91 | 0.06 | 0.01 | -0.15 | 2.34 | 2.04 | 2.42 | 0.07 | 0.16 | -0.02 | 1.279 | 0.886 | 143.68 | 14.4 |
| 16.5 | 0.72 | 0.94 | 0.72 | -0.04 | -0.06 | -0.21 | 2.12 | 2.15 | 2.25 | 0.02 | 0.10 | 0.04 | 1.246 | 0.871 | 145.65 | 14.2 |
| 17.0 | 0.78 | 0.90 | 0.67 | -0.07 | -0.01 | -0.16 | 2.04 | 2.11 | 2.08 | -0.03 | 0.14 | -0.13 | 1.226 | 0.847 | 145.93 | 13.6 |
| 17.5 | 0.76 | 0.76 | 0.75 | -0.05 | -0.16 | -0.11 | 2.07 | 2.10 | 2.09 | 0.00 | 0.13 | -0.26 | 1.220 | 0.855 | 151.73 | 13.8 |
| 18.0 | 0.80 | 0.89 | 0.61 | 0.01 | -0.16 | 0.02 | 2.13 | 2.06 | 2.16 | 0.01 | 0.08 | -0.29 | 1.228 | 0.861 | 157.10 | 13.9 |
| 18.5 | 0.64 | 0.64 | 0.70 | -0.01 | -0.17 | 0.10 | 2.29 | 2.26 | 2.04 | -0.05 | 0.03 | -0.13 | 1.215 | 0.905 | 169.65 | 15.1 |
| 19.0 | 0.31 | 0.44 | 0.50 | 0.02 | -0.16 | -0.02 | 2.20 | 2.14 | 2.07 | 0.11 | -0.05 | -0.09 | 1.139 | 0.938 | 180.70 | 16.6 |
| 19.5 | 0.10 | 0.20 | 0.16 | -0.05 | -0.07 | 0.10 | 2.02 | 1.95 | 2.13 | 0.08 | -0.06 | -0.12 | 1.046 | 0.972 | 192.09 | 18.4 |
| 20.0 | 0.08 | 0.24 | 0.26 | -0.15 | -0.06 | 0.05 | 1.93 | 1.93 | 1.77 | -0.03 | 0.01 | -0.05 | 1.019 | 0.920 | 186.52 | 17.3 |
| 20.5 | -0.06 | 0.08 | 0.04 | -0.05 | -0.02 | 0.14 | 1.74 | 1.88 | 1.77 | -0.07 | -0.04 | -0.09 | 0.954 | 0.944 | 196.05 | 19.0 |
| 21.0 | -0.12 | -0.03 | 0.08 | -0.05 | -0.06 | 0.12 | 1.62 | 1.66 | 1.68 | -0.01 | -0.03 | -0.03 | 0.902 | 0.916 | 194.92 | 19.1 |
| 21.5 | -0.10 | -0.09 | -0.06 | -0.01 | -0.05 | 0.09 | 1.50 | 1.59 | 1.54 | -0.03 | -0.05 | -0.03 | 0.855 | 0.902 | 196.60 | 19.7 |
| 22.0 | -0.16 | -0.19 | -0.10 | -0.01 | -0.06 | 0.04 | 1.38 | 1.43 | 1.41 | -0.03 | -0.06 | 0.04 | 0.796 | 0.884 | 197.12 | 20.6 |
| 22.5 | -0.21 | -0.19 | -0.15 | 0.01 | -0.05 | 0.04 | 1.19 | 1.26 | 1.28 | -0.04 | -0.02 | -0.03 | 0.733 | 0.848 | 193.36 | 21.3 |
| 23.0 | -0.18 | -0.16 | -0.18 | 0.04 | 0.00 | 0.06 | 1.07 | 1.16 | 1.17 | -0.01 | -0.06 | 0.04 | 0.697 | 0.811 | 189.16 | 21.3 |
| 23.5 | -0.12 | -0.15 | -0.11 | -0.02 | 0.00 | 0.07 | 0.98 | 1.03 | 1.04 | 0.01 | -0.08 | 0.00 | 0.669 | 0.758 | 180.57 | 20.4 |
| 24.0 | -0.13 | -0.14 | -0.13 | -0.01 | -0.01 | 0.04 | 0.87 | 0.93 | 0.90 | -0.01 | -0.02 | 0.05 | 0.624 | 0.722 | 175.51 | 21.0 |
| 24.5 | -0.08 | -0.10 | -0.05 | -0.01 | -0.02 | 0.01 | 0.79 | 0.82 | 0.86 | -0.01 | -0.05 | 0.05 | 0.612 | 0.673 | 167.11 | 19.9 |
| 25.0 | -0.05 | -0.05 | -0.09 | 0.03 | 0.01 | 0.00 | 0.75 | 0.80 | 0.73 | -0.01 | -0.07 | 0.01 | 0.592 | 0.643 | 162.97 | 19.8 |

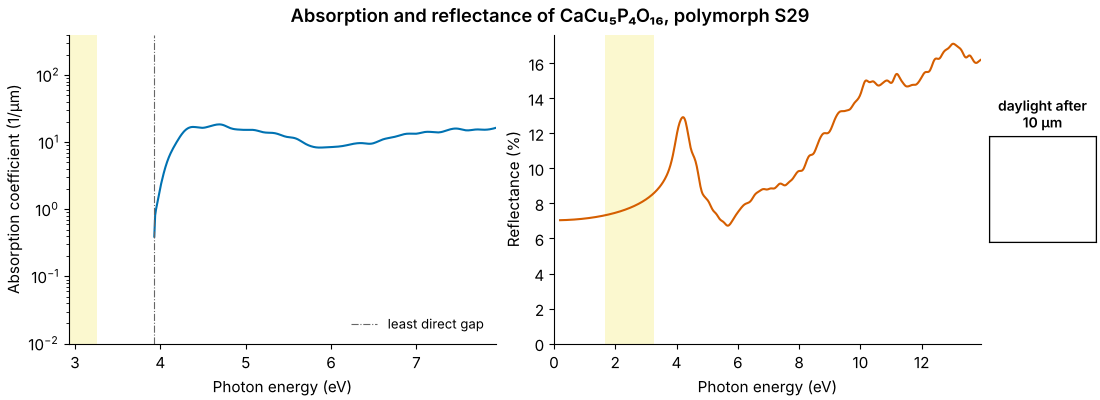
The absorption coefficient of the mean permittivity (left), and the reflectance face on as a mean over polarisations, smoothed by 0.05 eV (middle), moved up by 1.19 eV to HSE06's gap. Yellow marks the visible range. The square is the colour of daylight after 10 µm of the crystal, with no loss to reflection.

Daylight that has passed 10 µm of the crystal has the CIELAB coordinates L* 100, a* 0, b* 0, which is colourless. With no shift it has L* 100, a* -18, b* 38, which is yellow-green. Daylight and the eye are the CIE's standards, D65 and the observer of 1931. Excitons, which are left out, absorb below the gap, and so could colour it.

These are the most prominent peaks of the mean ε₂ between bands below 14 eV, after smoothing by 0.1 eV. The shares are those of the transitions within 0.25 eV of each, by the shells on which they start and end.

| Energy (eV) | ε₂ | Largest shares |
| --- | --- | --- |
| 4.44 | 1.40 | O p → Cu d 60%, Cu d → Cu d 19% and O p → O p 11% |
| 12.94 | 3.20 | O p → O p 18%, Cu d → O p 11% and O p → Ca d 10% |

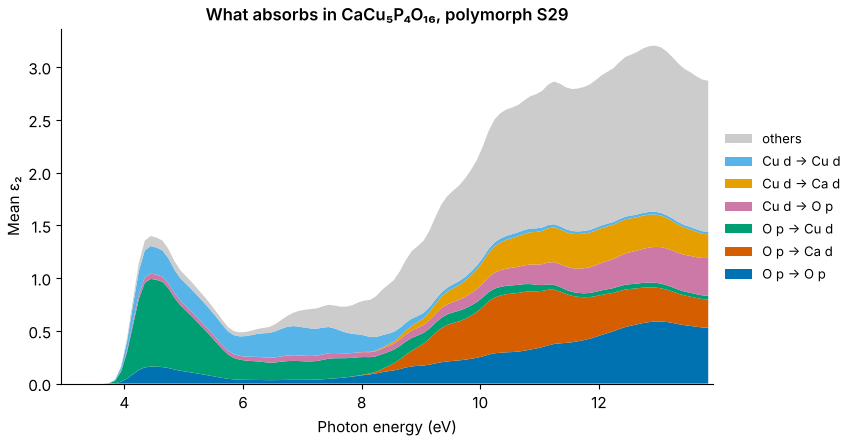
The mean ε₂, moved up by 1.19 eV to HSE06's gap, smoothed by 0.1 eV and split by the shells on which its transitions start and end. The shares are those at the coarser mesh's points, by the states' weights in the atoms' spheres.

#### Energy loss and films

A fast electron loses energy in proportion to −Im(1/ε), which peaks at a plasmon, where ε₁ passes through zero. A peak at which ε₁ stays far from zero comes from transitions between bands, and the main plasmon can lie above the range shown. Local fields, which are left out, move such peaks, and transitions above 30 eV count here only by their static part. The curve is highest near the end of its range, and isn't reliable there, since local fields can damp such a rise strongly and the calculated bands are running out.

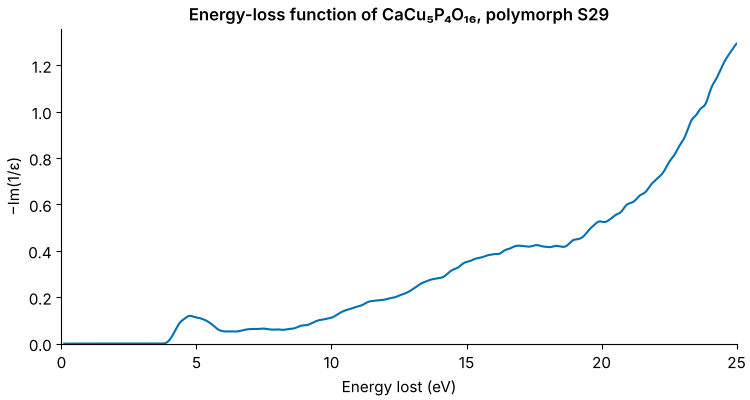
The loss function of the mean permittivity, as fast electrons would see it at small angles, moved up by 1.19 eV to HSE06's gap, smoothed by 0.1 eV.

A free-standing film of thickness d passes the share |(1 − r²) e^(iδ) / (1 − r² e^(2iδ))|² of the light, with r = (√ε − 1)/(√ε + 1) and δ = 2π √ε d/λ. The table gives it in %, for the mean permittivity.

| Wavelength (nm) | 50 nm | 200 nm | 1000 nm |
| --- | --- | --- | --- |
| 193 | 58.4 | 12.6 | 0.0 |
| 248 | 41.2 | 4.1 | 0.0 |
| 355 | 69.7 | 96.3 | 69.7 |
| 405 | 72.3 | 86.8 | 98.4 |
| 486 | 76.6 | 73.4 | 80.3 |
| 589 | 81.4 | 89.8 | 99.5 |
| 656 | 84.0 | 98.6 | 79.6 |
| 1064 | 92.6 | 79.1 | 85.4 |
| 1550 | 96.3 | 75.8 | 87.6 |
| 2500 | 98.5 | 84.0 | 78.0 |

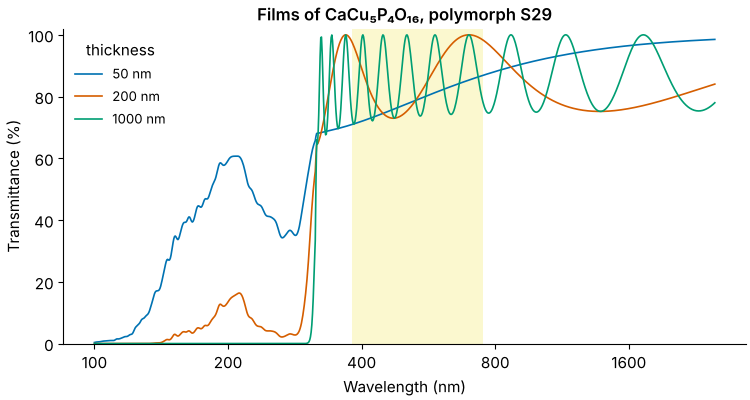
The transmittance of free-standing films of fine grains, with their interference fringes, moved up by 1.19 eV to HSE06's gap. Yellow marks the visible range.

#### Refractive index

Under the gap the principal indices are the roots of the tensor's eigenvalues, and the birefringence is the greatest less the least. The lattice's part, which lowers the index in the infrared, is left out.

| Wavelength (nm) | Least | Middle | Greatest | Mean | Birefringence |
| --- | --- | --- | --- | --- | --- |
| 355 | 1.816 | 1.871 | 1.892 | 1.860 | 0.076 |
| 405 | 1.774 | 1.819 | 1.835 | 1.809 | 0.060 |
| 486 | 1.745 | 1.783 | 1.797 | 1.775 | 0.051 |
| 589 | 1.729 | 1.762 | 1.775 | 1.755 | 0.047 |
| 656 | 1.722 | 1.755 | 1.767 | 1.748 | 0.045 |
| 1064 | 1.708 | 1.737 | 1.749 | 1.731 | 0.041 |
| 1550 | 1.703 | 1.732 | 1.744 | 1.726 | 0.040 |
| 2500 | 1.701 | 1.729 | 1.741 | 1.724 | 0.040 |
| 5000 | 1.700 | 1.728 | 1.740 | 1.723 | 0.040 |

The Abbe number is (n₅₈₉ − 1)/(n₄₈₆ − n₆₅₆) = 0.7554/0.02677 = 28. Infrared phonons and excitons, which are missing, would both lower it.

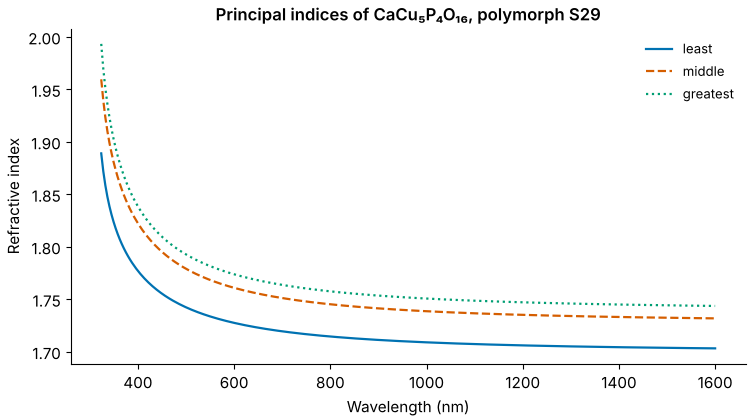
The three principal refractive indices where the crystal doesn't absorb by direct transitions, moved up by 1.19 eV to HSE06's gap. The lattice's part is left out.

Up to 2.95 eV the mean permittivity fits Sellmeier's form n² = 2.3208 + 0.6456 λ²/(λ² − 0.05263), with λ in µm, and misses by 3.0e-04 as a root mean square. From it come the group index, n − λ dn/dλ, and the dispersion of the group velocity, λ³/(2πc²) d²n/dλ². The lattice's part, which turns the dispersion negative in the infrared, is left out.

| Wavelength (nm) | Index | Group index | Dispersion (fs²/mm) |
| --- | --- | --- | --- |
| 486 | 1.775 | 1.909 | 470 |
| 589 | 1.755 | 1.833 | 297 |
| 656 | 1.748 | 1.807 | 240 |
| 1064 | 1.731 | 1.750 | 114 |
| 1550 | 1.726 | 1.735 | 72 |
| 2500 | 1.724 | 1.727 | 43 |

#### As a solar absorber

A film of thickness d with a mirror behind it absorbs the share 1 − exp(−2αd) of each energy in the standard spectrum AM1.5G (ASTM G173, 1000 W/m²), which gives its short-circuit current J. Its dark current is taken as the emission of a perfect absorber with its gap of 3.7755 eV, without spin–orbit coupling, at 300 K: J₀ = 2πq (kT)³ (x² + 2x + 2) exp(−x)/(h³c²) = 2.22e-57 mA/cm², with q the electron's charge and x the gap over kT. So a weak edge lowers the current, and isn't allowed to raise the open-circuit voltage, V = kT ln(J/J₀ + 1)/q. The efficiency is the greatest power on the diode's curve, J × V × the fill factor, over the sunlight's. All the sunlight above the gap would give 0.1 mA/cm² and 0.3%, which is Shockley and Queisser's limit. Defects, reflection and transport are left out.

| Thickness (nm) | J (mA/cm²) | Share of the light above the gap (%) | V (V) | Fill factor | Efficiency (%) |
| --- | --- | --- | --- | --- | --- |
| 50 | 0.00 | 3 | 3.221 | 0.954 | 0.0 |
| 100 | 0.01 | 5 | 3.237 | 0.954 | 0.0 |
| 200 | 0.01 | 8 | 3.249 | 0.954 | 0.0 |
| 500 | 0.01 | 13 | 3.262 | 0.954 | 0.0 |
| 1000 | 0.02 | 16 | 3.267 | 0.954 | 0.1 |
| 2000 | 0.02 | 18 | 3.269 | 0.954 | 0.1 |
| 5000 | 0.02 | 18 | 3.269 | 0.954 | 0.1 |

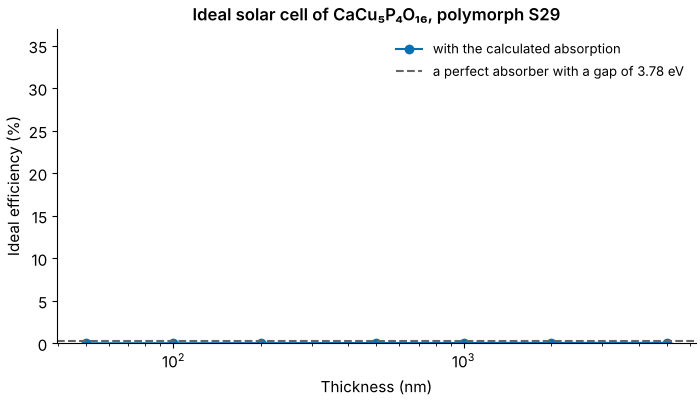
An ideal solar cell's efficiency against the film's thickness, with two passes of the light and a perfect absorber's dark current.

#### Error bars

Each value was found again from the coarser mesh's spectrum, and with the gap raised by its own error bar. Its error bar is the root of the sum of the two changes' squares. That covers the sampling of the Brillouin zone alone, and not along a₃, where both meshes have the same count. The last column has each value with r²SCAN+rVV10+U's own gap, and so shows how much it hangs on the functional. Neither covers excitons, local fields or the lattice's motion.

|  | Finer mesh | Coarser mesh | Gap raised by its error bar | ± | With no shift |
| --- | --- | --- | --- | --- | --- |
| Mean electronic permittivity after the shift | 2.966 | 2.967 | 2.960 | 0.006 | 3.226 |
| Least principal permittivity | 2.889 | 2.889 | 2.883 | 0.005 | 3.125 |
| Greatest principal permittivity | 3.025 | 3.028 | 3.019 | 0.007 | 3.301 |
| Mean index at 589 nm | 1.7554 | 1.7558 | 1.7532 | 0.0022 | 1.8722 |
| Birefringence at 589 nm without local fields | 0.0466 | 0.0472 | 0.0463 | 0.0007 | 0.0704 |
| Abbe number | 28.2 | 28.2 | 28.7 | 0.5 | 8.9 |
| Energy at which absorption first reaches 1 per µm (eV) | 3.950 | 3.957 | 3.981 | 0.032 | 2.781 |
| Absorption 0.5 eV above the least direct gap (1/µm) | 16.68 | 16.46 | 16.80 | 0.25 | 11.99 |
| Absorption 1 eV above the least direct gap (1/µm) | 15.38 | 15.36 | 15.49 | 0.11 | 11.45 |
| Ideal solar efficiency of a 500 nm film (%) | 0.04 | 0.04 | 0.02 | 0.02 | 6.95 |
| Ideal solar efficiency of a 2 µm film (%) | 0.06 | 0.06 | 0.03 | 0.02 | 7.58 |
| Solar limit of a perfect absorber with the same gap (%) | 0.33 | 0.33 | 0.24 | 0.08 | 11.01 |
| Reflectance at 589 nm (%) | 7.52 | 7.52 | 7.48 | 0.03 | 9.22 |

The error bar of HSE06's gaps is the 0.0315 eV between its two meshes, and covers the mesh alone.

#### Limits

The least gap is 0.15 eV under the least direct one, and absorption between the two, which needs a phonon, a turned spin or both, is left out.

HSE06's own direct gap is as low as 3.85 eV at its few points, so the single shift's 3.93 eV is too high.

The shift rests on HSE06. Another hybrid can give another gap, which the error bars don't cover.

Local fields differ between the axes, so they can change the birefringence by far more than its error bar here. A self-consistent response to a field includes them, and this spectrum doesn't.

Gaussians at a few k-points give the absorption just above the edge as separate bumps, and what they spill under the least direct gap is cut from ε₂ but kept in ε₁. So the onset and any thin film's efficiency are rough.

Transitions within an open shell (d–d or f–f), which are weak but can set a crystal's colour, aren't described by independent electrons. Nor are the multiplets and the pull of a hole left in such a shell, so an edge that starts on one is rough.



Further known sources of error: the limited number of empty bands; the mesh of k-points or wave vectors.

## Carrier masses of CaCu5P4O16 (S29)

The bands are VASP's, in r²SCAN, with a Hubbard U where the polymorph has one.

The values are those of state S29, which stands for the polymorph.

### The bands

The cell, in Å, is the one relaxed in r²SCAN+rVV10, with 52 atoms. Tensors below are in its Cartesian frame, directions in square brackets are the nearest short multiples of its vectors, within 8°, and k-points are fractions of its reciprocal vectors.

```
    5.3351     0.0000     0.0000
   -1.5117     7.0655     0.0000
   -0.1991    -2.9199    15.3171
```

The density was found in r²SCAN+U without spin–orbit coupling, in VASP, with plane waves to 500 eV on a 5×4×2 mesh. rVV10, which serves the forces, is left out. U − J is 3.3 eV on Cu d, as fixed by matching HSE06's moment in this compound. The moments were started opposed, as in the lowest of the calculated orders that fit this cell, and the cell ended with 2.0 μB. That state is kept at every temperature. That parts the two spins' edges by 195 meV for holes and 151 meV for electrons. Once heat disorders the moments both spins would count alike, which can double a band's effective density of states and add up to (k/e) ln 2 to the size of its Seebeck coefficient.

VASP printed these iterations, with the energy, its change and the residuals:

```
       N       E                     dE             d eps       ncg     rms          rms(c)
DAV:   1     0.124791188243E+05    0.12479E+05   -0.20508E+05 27900   0.263E+03
DAV:   2     0.257933789904E+04   -0.98998E+04   -0.93069E+04 28970   0.114E+03
DAV:   3    -0.180225679331E+00   -0.25795E+04   -0.23557E+04 40250   0.757E+02
DAV:   4    -0.569159033754E+03   -0.56898E+03   -0.52257E+03 47130   0.461E+02
DAV:   5    -0.650904181050E+03   -0.81745E+02   -0.78982E+02 47370   0.212E+02
DAV:   6    -0.661809921850E+03   -0.10906E+02   -0.10705E+02 47520   0.593E+01    0.549E+01
DAV:   7    -0.499626823266E+03    0.16218E+03   -0.15717E+02 42040   0.166E+02    0.496E+01
DAV:   8    -0.487646585154E+03    0.11980E+02   -0.45050E+01 41480   0.121E+02    0.308E+01
DAV:   9    -0.481248926170E+03    0.63977E+01   -0.35427E+01 44700   0.764E+01    0.200E+01
DAV:  10    -0.484466114711E+03   -0.32172E+01   -0.84298E+00 46860   0.374E+01    0.163E+01
DAV:  11    -0.486179810948E+03   -0.17137E+01   -0.43030E+00 46300   0.413E+01    0.956E+00
DAV:  12    -0.486584811658E+03   -0.40500E+00   -0.36354E+00 46250   0.346E+01    0.531E+00
DAV:  13    -0.486839766105E+03   -0.25495E+00   -0.13135E+00 43280   0.223E+01    0.148E+00
DAV:  14    -0.486894272860E+03   -0.54507E-01   -0.27518E-01 41200   0.774E+00    0.909E-01
DAV:  15    -0.486896703971E+03   -0.24311E-02   -0.72276E-02 42870   0.396E+00    0.527E-01
DAV:  16    -0.486897637171E+03   -0.93320E-03   -0.16279E-02 45140   0.237E+00    0.323E-01
DAV:  17    -0.486898474879E+03   -0.83771E-03   -0.54057E-03 44230   0.107E+00    0.139E-01
DAV:  18    -0.486898386095E+03    0.88784E-04   -0.11685E-03 36930   0.603E-01    0.104E-01
DAV:  19    -0.486898478836E+03   -0.92742E-04   -0.14175E-04 18710   0.460E-01    0.584E-02
DAV:  20    -0.486898585768E+03   -0.10693E-03   -0.36818E-04 21910   0.325E-01    0.414E-02
DAV:  21    -0.486898600392E+03   -0.14625E-04   -0.17374E-04 19010   0.228E-01    0.284E-02
DAV:  22    -0.486898606910E+03   -0.65173E-05   -0.15812E-04 19360   0.178E-01    0.184E-02
DAV:  23    -0.486898636973E+03   -0.30064E-04   -0.18566E-04 19870   0.149E-01    0.145E-02
DAV:  24    -0.486898673642E+03   -0.36669E-04   -0.32687E-04 22100   0.142E-01    0.150E-02
DAV:  25    -0.486898679062E+03   -0.54204E-05   -0.66745E-05 17830   0.131E-01
   1 F= -.48689868E+03 E0= -.48689868E+03  d E =-.244763E-28  mag=    -1.9999
```

Transport needs the bands' slopes within a few kT of each edge, which a uniform mesh smooths over where a valley is narrow. So the levels were found on an 8×6×4 mesh. No band bends sharply enough near an edge to need a finer spacing there. The mesh has 100 distinct k-points. 48 valence and 10 conduction levels come within 1.2 eV of the edges, and BoltzTraP2 fitted each by a Fourier series that reaches 113 Å in real space. The density, the levels and the fit took 6835 s on 60 CPUs (AMD EPYC).

These are the levels in eV that VASP returned at those k-points, beginning with the nearest to either edge. V1 is the highest valence level and C1 the lowest conduction level.

| k | V3 | V2 | V1 | C1 | C2 | C3 |
| --- | --- | --- | --- | --- | --- | --- |
| (0.5, 0.5, 0) | 3.3227 | 3.3884 | 3.4388 | 6.2164 | 6.2395 | 6.3557 |
| (0.5, 0.333, 0.25) | 3.3217 | 3.3752 | 3.4789 | 6.2182 | 6.2371 | 6.3668 |
| (0.5, 0.333, 0) | 3.3276 | 3.3335 | 3.4951 | 6.2184 | 6.2374 | 6.3670 |
| (0.5, 0.5, 0.25) | 3.3171 | 3.3785 | 3.4401 | 6.2194 | 6.2367 | 6.3564 |
| (0.125, −0.333, 0.25) | 3.4237 | 3.5213 | 3.6636 | 6.2670 | 6.3310 | 6.3766 |
| (0.5, 0.167, 0.25) | 3.3394 | 3.3463 | 3.5195 | 6.2211 | 6.2350 | 6.3777 |
| (0.5, 0.167, 0.5) | 3.3339 | 3.3854 | 3.5100 | 6.2224 | 6.2336 | 6.3779 |
| (0.125, −0.333, 0) | 3.4260 | 3.5188 | 3.6614 | 6.2742 | 6.3290 | 6.3739 |
| (0.5, 0.333, 0.5) | 3.3226 | 3.4018 | 3.4629 | 6.2232 | 6.2324 | 6.3681 |
| (0.5, 0, 0.5) | 3.3576 | 3.3661 | 3.5204 | 6.2233 | 6.2335 | 6.3741 |
| (0.5, 0.333, −0.25) | 3.3166 | 3.3655 | 3.4860 | 6.2236 | 6.2325 | 6.3683 |
| (0.5, 0.167, 0) | 3.3341 | 3.3755 | 3.5164 | 6.2242 | 6.2328 | 6.3786 |
| (0.5, 0.5, 0.5) | 3.3068 | 3.3708 | 3.4406 | 6.2244 | 6.2319 | 6.3572 |
| (0.5, 0, 0.25) | 3.3576 | 3.3943 | 3.5151 | 6.2251 | 6.2324 | 6.3748 |
| (0.5, 0.167, −0.25) | 3.3298 | 3.4041 | 3.5053 | 6.2274 | 6.2294 | 6.3788 |
| (0.5, 0, 0) | 3.3556 | 3.4156 | 3.5084 | 6.2286 | 6.2296 | 6.3755 |
| (0.125, −0.333, 0.5) | 3.4349 | 3.5306 | 3.6553 | 6.2712 | 6.3240 | 6.3787 |
| (0.375, −0.333, 0) | 3.3273 | 3.4048 | 3.5480 | 6.2305 | 6.2521 | 6.3519 |
| (0.125, −0.333, −0.25) | 3.4341 | 3.5284 | 3.6528 | 6.2801 | 6.3193 | 6.3757 |
| (0.375, −0.333, −0.25) | 3.3410 | 3.4274 | 3.5310 | 6.2329 | 6.2485 | 6.3513 |
| (0.375, −0.333, 0.25) | 3.3314 | 3.3955 | 3.5460 | 6.2336 | 6.2481 | 6.3546 |
| (0.375, 0.5, 0) | 3.3471 | 3.4328 | 3.4802 | 6.2346 | 6.2582 | 6.3485 |
| (0.375, 0.5, 0.25) | 3.3392 | 3.4046 | 3.4997 | 6.2350 | 6.2585 | 6.3497 |
| (0.375, −0.167, −0.25) | 3.3373 | 3.4096 | 3.5589 | 6.2362 | 6.2485 | 6.3703 |
| (0.125, 0.5, 0.25) | 3.4371 | 3.5422 | 3.6480 | 6.2888 | 6.3363 | 6.3786 |
| (0.375, −0.167, 0) | 3.3328 | 3.4080 | 3.5602 | 6.2374 | 6.2478 | 6.3721 |
| (0.375, −0.167, 0.5) | 3.3316 | 3.4310 | 3.5480 | 6.2376 | 6.2458 | 6.3703 |
| (0, 0.333, −0.25) | 3.4554 | 3.5637 | 3.6465 | 6.2839 | 6.3489 | 6.3758 |
| (0.125, 0.5, 0) | 3.4334 | 3.5403 | 3.6462 | 6.2980 | 6.3271 | 6.3762 |
| (0.375, −0.333, 0.5) | 3.3404 | 3.4224 | 3.5283 | 6.2393 | 6.2412 | 6.3538 |
| (0.375, −0.167, 0.25) | 3.3309 | 3.4299 | 3.5497 | 6.2394 | 6.2446 | 6.3719 |
| (0.125, 0.5, 0.5) | 3.4485 | 3.5481 | 3.6440 | 6.2853 | 6.3350 | 6.3831 |
| (0.375, 0.5, −0.25) | 3.3542 | 3.4009 | 3.4905 | 6.2406 | 6.2514 | 6.3500 |
| (0, 0.333, 0) | 3.4604 | 3.5625 | 3.6439 | 6.2923 | 6.3429 | 6.3712 |
| (0.375, 0.5, 0.5) | 3.3484 | 3.3714 | 3.5043 | 6.2412 | 6.2514 | 6.3512 |
| (0.375, 0.333, 0.25) | 3.3636 | 3.4014 | 3.4743 | 6.2417 | 6.2623 | 6.3616 |
| (0.125, 0.5, −0.25) | 3.4487 | 3.5464 | 3.6420 | 6.2931 | 6.3275 | 6.3803 |
| (0.375, 0, 0.5) | 3.3746 | 3.3936 | 3.5325 | 6.2434 | 6.2517 | 6.3766 |
| (0.375, 0.333, 0) | 3.3611 | 3.3746 | 3.4888 | 6.2436 | 6.2600 | 6.3618 |
| (0.375, 0, 0.25) | 3.3756 | 3.4201 | 3.5266 | 6.2441 | 6.2508 | 6.3764 |
| (0.375, 0, −0.25) | 3.3730 | 3.3993 | 3.5327 | 6.2453 | 6.2513 | 6.3780 |
| (0.375, 0.333, 0.5) | 3.3621 | 3.4239 | 3.4702 | 6.2456 | 6.2597 | 6.3622 |
| (0.375, 0.167, 0.25) | 3.3641 | 3.3832 | 3.5064 | 6.2458 | 6.2580 | 6.3764 |
| (0, 0.333, 0.5) | 3.4676 | 3.5786 | 3.6381 | 6.2877 | 6.3443 | 6.3773 |
| (0, 0.5, 0) | 3.4489 | 3.6108 | 3.6379 | 6.3074 | 6.3382 | 6.3722 |
| (0.375, 0, 0) | 3.3740 | 3.4239 | 3.5267 | 6.2468 | 6.2497 | 6.3779 |
| (0.375, 0.167, 0.5) | 3.3768 | 3.3871 | 3.5039 | 6.2472 | 6.2578 | 6.3768 |
| (0.375, 0.167, 0) | 3.3795 | 3.4058 | 3.5023 | 6.2490 | 6.2559 | 6.3762 |
| (0.375, 0.333, −0.25) | 3.3600 | 3.4014 | 3.4875 | 6.2492 | 6.2556 | 6.3623 |
| (0, 0.333, 0.25) | 3.4683 | 3.5789 | 3.6347 | 6.2980 | 6.3361 | 6.3725 |
| (0, 0.5, 0.25) | 3.4592 | 3.6148 | 3.6339 | 6.2984 | 6.3457 | 6.3761 |
| (0.125, −0.167, 0) | 3.4091 | 3.5319 | 3.6338 | 6.2738 | 6.3308 | 6.3709 |
| (0.375, 0.167, −0.25) | 3.3726 | 3.4167 | 3.4989 | 6.2515 | 6.2545 | 6.3767 |
| (0.125, −0.167, −0.25) | 3.4055 | 3.5318 | 3.6290 | 6.2838 | 6.3227 | 6.3710 |
| (0.25, −0.333, 0.25) | 3.3736 | 3.4654 | 3.6201 | 6.2573 | 6.2898 | 6.3575 |
| (0.125, −0.167, 0.25) | 3.4151 | 3.5387 | 3.6271 | 6.2717 | 6.3285 | 6.3718 |
| (0, 0.5, 0.5) | 3.4633 | 3.6239 | 3.6249 | 6.2921 | 6.3503 | 6.3805 |
| (0.25, −0.333, 0) | 3.3711 | 3.4725 | 3.6178 | 6.2601 | 6.2928 | 6.3480 |
| (0.25, −0.333, 0.5) | 3.3840 | 3.4735 | 3.6095 | 6.2619 | 6.2838 | 6.3576 |
| (0.125, −0.167, 0.5) | 3.4131 | 3.5397 | 3.6216 | 6.2812 | 6.3209 | 6.3719 |
| (0.25, −0.333, −0.25) | 3.3821 | 3.4811 | 3.6066 | 6.2656 | 6.2854 | 6.3489 |
| (0.25, 0.5, 0.25) | 3.3918 | 3.4609 | 3.5949 | 6.2675 | 6.3010 | 6.3564 |
| (0.25, −0.167, 0.25) | 3.3610 | 3.4934 | 3.6005 | 6.2677 | 6.2891 | 6.3580 |
| (0, 0.167, 0) | 3.4501 | 3.5428 | 3.6154 | 6.2805 | 6.3468 | 6.3689 |
| (0.25, −0.167, 0) | 3.3621 | 3.4841 | 3.6083 | 6.2694 | 6.2907 | 6.3552 |
| (0.25, 0.5, 0.5) | 3.4047 | 3.4450 | 3.5977 | 6.2699 | 6.2946 | 6.3633 |
| (0.25, 0.5, 0) | 3.3976 | 3.4577 | 3.5903 | 6.2722 | 6.2970 | 6.3534 |
| (0.25, −0.167, 0.5) | 3.3575 | 3.4960 | 3.5965 | 6.2733 | 6.2859 | 6.3527 |
| (0.25, −0.167, −0.25) | 3.3586 | 3.4860 | 3.6050 | 6.2746 | 6.2882 | 6.3495 |
| (0, 0.167, −0.25) | 3.4555 | 3.5501 | 3.6098 | 6.2799 | 6.3450 | 6.3714 |
| (0, 0.167, 0.25) | 3.4508 | 3.5441 | 3.6085 | 6.2909 | 6.3369 | 6.3682 |
| (0.25, 0.5, −0.25) | 3.4093 | 3.4376 | 3.5936 | 6.2774 | 6.2877 | 6.3604 |
| (0, 0, 0) | 3.4655 | 3.5495 | 3.5847 | 6.2817 | 6.3479 | 6.3676 |
| (0, 0.167, 0.5) | 3.4561 | 3.5538 | 3.6011 | 6.2901 | 6.3355 | 6.3706 |
| (0.25, 0, 0) | 3.4097 | 3.4685 | 3.5612 | 6.2849 | 6.2959 | 6.3653 |
| (0.25, 0, 0.25) | 3.4087 | 3.4695 | 3.5607 | 6.2853 | 6.2944 | 6.3639 |
| (0.25, 0.333, 0.5) | 3.4225 | 3.4669 | 3.5445 | 6.2857 | 6.3045 | 6.3632 |
| (0.25, 0.333, 0.25) | 3.4233 | 3.4471 | 3.5484 | 6.2864 | 6.3039 | 6.3603 |
| (0, 0, 0.25) | 3.4526 | 3.5459 | 3.5871 | 6.2882 | 6.3420 | 6.3673 |
| (0.25, 0, −0.25) | 3.4101 | 3.4565 | 3.5637 | 6.2884 | 6.2948 | 6.3628 |
| (0.125, 0.333, 0.25) | 3.4663 | 3.5486 | 3.5957 | 6.3113 | 6.3319 | 6.3763 |
| (0.25, 0.333, −0.25) | 3.4145 | 3.4497 | 3.5493 | 6.2893 | 6.2989 | 6.3661 |
| (0.25, 0, 0.5) | 3.4091 | 3.4578 | 3.5633 | 6.2896 | 6.2927 | 6.3614 |
| (0.125, 0, 0) | 3.4369 | 3.5242 | 3.5827 | 6.2902 | 6.3355 | 6.3704 |
| (0.25, 0.333, 0) | 3.4152 | 3.4157 | 3.5522 | 6.2913 | 6.2967 | 6.3634 |
| (0.125, 0.333, 0) | 3.4570 | 3.5464 | 3.5913 | 6.3080 | 6.3321 | 6.3759 |
| (0.25, 0.167, −0.25) | 3.4293 | 3.4596 | 3.5232 | 6.2940 | 6.3004 | 6.3665 |
| (0.125, 0, 0.25) | 3.4321 | 3.5230 | 3.5835 | 6.2942 | 6.3324 | 6.3692 |
| (0.25, 0.167, 0) | 3.4328 | 3.4541 | 3.5229 | 6.2942 | 6.2976 | 6.3676 |
| (0.25, 0.167, 0.5) | 3.4332 | 3.4372 | 3.5280 | 6.2944 | 6.3007 | 6.3641 |
| (0.25, 0.167, 0.25) | 3.4241 | 3.4365 | 3.5278 | 6.2948 | 6.2977 | 6.3653 |
| (0, 0, 0.5) | 3.4345 | 3.5429 | 3.5891 | 6.2972 | 6.3332 | 6.3671 |
| (0.125, 0.333, 0.5) | 3.4646 | 3.5608 | 3.5886 | 6.3020 | 6.3386 | 6.3812 |
| (0.125, 0, −0.25) | 3.4367 | 3.5180 | 3.5853 | 6.2982 | 6.3309 | 6.3711 |
| (0.125, 0, 0.5) | 3.4319 | 3.5170 | 3.5860 | 6.3050 | 6.3249 | 6.3699 |
| (0.125, 0.167, 0) | 3.4613 | 3.5322 | 3.5526 | 6.2998 | 6.3375 | 6.3731 |
| (0.125, 0.333, −0.25) | 3.4524 | 3.5617 | 3.5819 | 6.2998 | 6.3379 | 6.3807 |
| (0.125, 0.167, −0.25) | 3.4628 | 3.5435 | 3.5452 | 6.3008 | 6.3370 | 6.3762 |
| (0.125, 0.167, 0.25) | 3.4645 | 3.5209 | 3.5552 | 6.3091 | 6.3322 | 6.3718 |
| (0.125, 0.167, 0.5) | 3.4656 | 3.5293 | 3.5522 | 6.3106 | 6.3311 | 6.3747 |

BoltzTraP2 returned 3.6682 eV for the valence band's top and 6.2163 eV for the conduction band's bottom. Their difference is a gap of 2.548 eV, against 0.954 eV in the run that relaxed the cell, which had rVV10 and other settings, and no Hubbard term. The gap is left as it is, with no hybrid's correction.

A series can swing between its points, so 40 further k-points beside the edges were calculated and kept out of the fit:

| k | V1 calculated | V1 fitted | C1 calculated | C1 fitted |
| --- | --- | --- | --- | --- |
| (0.134, 0.495, 0.261) | 3.6451 | 3.6459 | 6.2881 | 6.2881 |
| (0.131, −0.474, 0.222) | 3.6527 | 3.6538 | 6.2845 | 6.2846 |
| (0.101, −0.484, 0.321) | 3.6532 | 3.6506 | 6.2870 | 6.2867 |
| (0.081, −0.432, 0.193) | 3.6630 | 3.6608 | 6.2855 | 6.2857 |
| (0.134, −0.338, 0.011) | 3.6606 | 3.6606 | 6.2732 | 6.2733 |
| (0.131, −0.307, −0.028) | 3.6580 | 3.6578 | 6.2727 | 6.2728 |
| (0.101, −0.317, 0.071) | 3.6641 | 3.6646 | 6.2725 | 6.2724 |
| (0.081, −0.265, −0.057) | 3.6541 | 3.6544 | 6.2765 | 6.2764 |
| (0.134, −0.338, 0.261) | 3.6624 | 3.6624 | 6.2664 | 6.2665 |
| (0.131, −0.307, 0.222) | 3.6606 | 3.6601 | 6.2654 | 6.2655 |
| (0.101, −0.317, 0.321) | 3.6620 | 3.6622 | 6.2684 | 6.2681 |
| (0.081, −0.265, 0.193) | 3.6564 | 3.6571 | 6.2688 | 6.2683 |
| (0.134, −0.338, −0.489) | 3.6541 | 3.6542 | 6.2710 | 6.2711 |
| (0.131, −0.307, 0.472) | 3.6518 | 3.6514 | 6.2693 | 6.2694 |
| (0.101, −0.317, −0.429) | 3.6529 | 3.6529 | 6.2763 | 6.2761 |
| (0.081, −0.265, 0.443) | 3.6470 | 3.6466 | 6.2731 | 6.2728 |
| (0.134, −0.338, −0.239) | 3.6520 | 3.6522 | 6.2795 | 6.2796 |
| (0.131, −0.307, −0.278) | 3.6489 | 3.6489 | 6.2783 | 6.2783 |
| (0.101, −0.317, −0.179) | 3.6556 | 3.6552 | 6.2817 | 6.2814 |
| (0.081, −0.265, −0.307) | 3.6443 | 3.6439 | 6.2826 | 6.2818 |
| (−0.491, 0.162, 0.261) | 3.5217 | 3.5220 | 6.2209 | 6.2209 |
| (−0.493, 0.193, 0.222) | 3.5195 | 3.5196 | 6.2202 | 6.2203 |
| (0.476, 0.183, 0.321) | 3.5110 | 3.5093 | 6.2225 | 6.2223 |
| (0.456, 0.235, 0.193) | 3.5028 | 3.4995 | 6.2243 | 6.2240 |
| (−0.491, 0.329, 0.011) | 3.4991 | 3.4994 | 6.2181 | 6.2180 |
| (−0.493, 0.359, −0.028) | 3.4895 | 3.4870 | 6.2179 | 6.2179 |
| (0.476, 0.349, 0.071) | 3.4813 | 3.4798 | 6.2193 | 6.2190 |
| (0.456, 0.401, −0.057) | 3.4649 | 3.4624 | 6.2220 | 6.2219 |
| (−0.491, 0.329, 0.261) | 3.4823 | 3.4822 | 6.2181 | 6.2182 |
| (−0.493, 0.359, 0.222) | 3.4718 | 3.4727 | 6.2176 | 6.2176 |
| (0.476, 0.349, 0.321) | 3.4582 | 3.4616 | 6.2208 | 6.2208 |
| (0.456, 0.401, 0.193) | 3.4453 | 3.4544 | 6.2210 | 6.2207 |
| (−0.491, 0.495, 0.011) | 3.4389 | 3.4391 | 6.2165 | 6.2165 |
| (−0.493, −0.474, −0.028) | 3.4407 | 3.4406 | 6.2166 | 6.2165 |
| (0.476, −0.484, 0.071) | 3.4468 | 3.4436 | 6.2172 | 6.2171 |
| (0.456, −0.432, −0.057) | 3.4653 | 3.4609 | 6.2180 | 6.2179 |
| (−0.491, 0.495, 0.261) | 3.4371 | 3.4397 | 6.2199 | 6.2199 |
| (−0.493, −0.474, 0.222) | 3.4476 | 3.4433 | 6.2195 | 6.2195 |
| (0.476, −0.484, 0.321) | 3.4513 | 3.4467 | 6.2215 | 6.2218 |
| (0.456, −0.432, 0.193) | 3.4787 | 3.4691 | 6.2202 | 6.2202 |

Over all the bands, weighted by how near each level is to its edge, the root mean square miss is 1.6 meV. The series overshoots the calculated edges by 5 meV at most.

### Valleys and band edges

A valley is a minimum of a band's distance from the gap. Minima with a barrier of under 15 meV between them count as one valley, which is placed at a point of symmetry if it holds one, and its depth is that of its lowest point. These lie within 0.3 eV of their edge. Copies are those that symmetry makes, less any that are joined in that way, and more copies or bands hold more carriers at the same energy. Each band here holds one electron to a cell, since the two spins are counted apart.

| Carriers | k | Depth (eV) | Copies | Bands |
| --- | --- | --- | --- | --- |
| holes | (0.097, −0.367, 0.208) | 0.000 | 2 | 1 |
| holes | (0, 0.5, 0.5) | 0.193 | 1 | 1 |
| holes | (0, 0, 0) | 0.203 | 1 | 1 |
| holes | (0, 0.5, 0) | 0.230 | 1 | 1 |
| holes | (0, 0, 0.5) | 0.252 | 1 | 1 |
| holes | (0, 0, 0.5) | 0.277 | 1 | 1 |
| holes | (0.097, 0.333, 0.5) | 0.285 | 2 | 1 |
| electrons | (0.5, 0.5, 0) | 0.000 | 1 | 1 |
| electrons | (0.5, 0, 0) | 0.013 | 1 | 1 |
| electrons | (0.5, 0.5, 0) | 0.127 | 1 | 1 |
| electrons | (0, 0, 0.5) | 0.151 | 1 | 1 |
| electrons | (0.5, 0, 0) | 0.177 | 1 | 1 |
| electrons | (0.5, 0.5, 0.5) | 0.221 | 1 | 1 |

The highest valence band is 0.22 eV wide among the calculated points, and the lowest conduction band 0.09 eV.

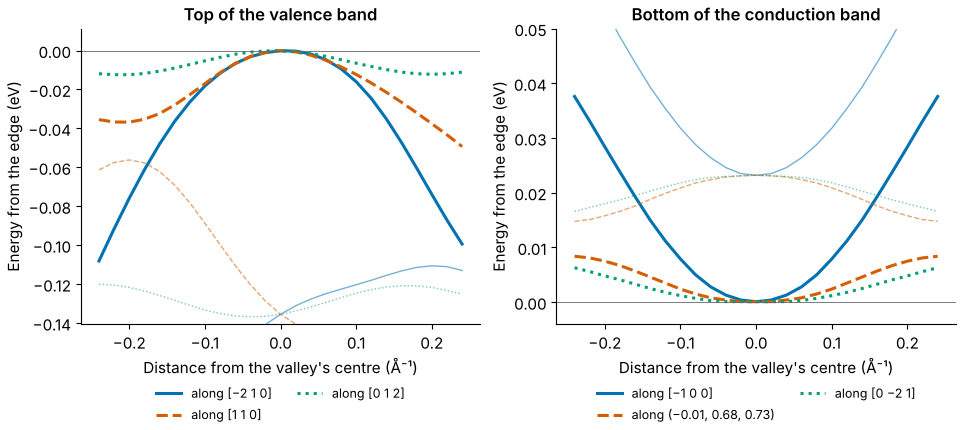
The interpolated bands of CaCu5P4O16 (S29) near each edge, in r²SCAN+U, along the three principal axes of that side's conductivity. Thick lines are the band at the edge, and thin ones any of the next three that come into view. The two panels have their own scales.

The band at the holes' edge, in eV from that edge, through k = (0.097, −0.367, 0.208):

| Distance (Å⁻¹) | Along [−2 1 0] | Along [1 1 0] | Along [0 1 2] |
| --- | --- | --- | --- |
| −0.24 | −0.1081 | −0.0355 | −0.0119 |
| −0.22 | −0.0916 | −0.0367 | −0.0124 |
| −0.20 | −0.0759 | −0.0368 | −0.0124 |
| −0.18 | −0.0613 | −0.0353 | −0.0118 |
| −0.16 | −0.0481 | −0.0324 | −0.0106 |
| −0.14 | −0.0364 | −0.0280 | −0.0090 |
| −0.12 | −0.0265 | −0.0227 | −0.0072 |
| −0.10 | −0.0182 | −0.0170 | −0.0053 |
| −0.08 | −0.0117 | −0.0114 | −0.0035 |
| −0.06 | −0.0067 | −0.0067 | −0.0019 |
| −0.04 | −0.0032 | −0.0031 | −0.0008 |
| −0.02 | −0.0011 | −0.0009 | −0.0002 |
| 0.00 | −0.0001 | −0.0001 | −0.0001 |
| 0.02 | −0.0003 | −0.0007 | −0.0006 |
| 0.04 | −0.0018 | −0.0024 | −0.0016 |
| 0.06 | −0.0047 | −0.0050 | −0.0030 |
| 0.08 | −0.0094 | −0.0084 | −0.0047 |
| 0.10 | −0.0160 | −0.0123 | −0.0065 |
| 0.12 | −0.0246 | −0.0167 | −0.0082 |
| 0.14 | −0.0352 | −0.0215 | −0.0098 |
| 0.16 | −0.0473 | −0.0266 | −0.0111 |
| 0.18 | −0.0604 | −0.0320 | −0.0119 |
| 0.20 | −0.0739 | −0.0376 | −0.0122 |
| 0.22 | −0.0871 | −0.0433 | −0.0119 |
| 0.24 | −0.0994 | −0.0493 | −0.0111 |

Its rise is its mean move away from the gap at ±0.04 Å⁻¹, and a parabola has m/mₑ = 3.81 eV Å² × k² over that rise. These masses are the fitted series' at this one point, and the next section's average over all the warm carriers. A rise that is smaller than the fit's miss of 1.6 meV gives only a rough one.

| Along | Rise (meV) | Mass (mₑ) |
| --- | --- | --- |
| [−2 1 0] | 2.40 | 2.5 |
| [1 1 0] | 2.65 | 2.3 |
| [0 1 2] | 1.10 | 5.5 |

The band at the electrons' edge, in eV from that edge, through k = (0.5, 0.5, 0):

| Distance (Å⁻¹) | Along [−1 0 0] | Along (−0.01, 0.68, 0.73) | Along [0 −2 1] |
| --- | --- | --- | --- |
| −0.24 | 0.0376 | 0.0084 | 0.0063 |
| −0.22 | 0.0331 | 0.0081 | 0.0056 |
| −0.20 | 0.0284 | 0.0075 | 0.0048 |
| −0.18 | 0.0238 | 0.0067 | 0.0041 |
| −0.16 | 0.0193 | 0.0057 | 0.0033 |
| −0.14 | 0.0150 | 0.0046 | 0.0025 |
| −0.12 | 0.0112 | 0.0035 | 0.0018 |
| −0.10 | 0.0079 | 0.0024 | 0.0012 |
| −0.08 | 0.0050 | 0.0015 | 0.0007 |
| −0.06 | 0.0028 | 0.0008 | 0.0003 |
| −0.04 | 0.0013 | 0.0004 | 0.0001 |
| −0.02 | 0.0004 | 0.0001 | 0.0001 |
| 0.00 | 0.0001 | 0.0001 | 0.0001 |
| 0.02 | 0.0004 | 0.0001 | 0.0001 |
| 0.04 | 0.0013 | 0.0004 | 0.0001 |
| 0.06 | 0.0028 | 0.0008 | 0.0003 |
| 0.08 | 0.0050 | 0.0015 | 0.0007 |
| 0.10 | 0.0079 | 0.0024 | 0.0012 |
| 0.12 | 0.0112 | 0.0035 | 0.0018 |
| 0.14 | 0.0150 | 0.0046 | 0.0025 |
| 0.16 | 0.0193 | 0.0057 | 0.0033 |
| 0.18 | 0.0238 | 0.0067 | 0.0041 |
| 0.20 | 0.0284 | 0.0075 | 0.0048 |
| 0.22 | 0.0331 | 0.0081 | 0.0056 |
| 0.24 | 0.0376 | 0.0084 | 0.0063 |

Its rises and masses are found in the same way. A rise that is smaller than the fit's miss gives only a rough mass.

| Along | Rise (meV) | Mass (mₑ) |
| --- | --- | --- |
| [−1 0 0] | 1.20 | 5.1 |
| (−0.01, 0.68, 0.73) | 0.30 | 20 |
| [0 −2 1] | 0.00 | flat |

### Effective masses

The mass that counts for conduction averages over every valley and band that the carriers occupy. With one time τ between collisions, σ = ne²τ/m, so the calculated σ/τ and n give the tensor 1/m without any knowledge of τ.

For holes at 300 K, BoltzTraP2 returned these densities and conductivities, with σ/τ in 10¹⁶ S/(m s):

| Fermi level into the band (eV) | Holes per cm³ | xx | xy | xz | yy | yz | zz |
| --- | --- | --- | --- | --- | --- | --- | --- |
| −0.250 | 1.13×10¹⁶ | 0.0104 | −0.0024 | −0.0001 | 0.0062 | 0.0001 | 0.0007 |
| −0.230 | 2.45×10¹⁶ | 0.0225 | −0.0053 | −0.0002 | 0.0134 | 0.0002 | 0.0014 |
| −0.210 | 5.30×10¹⁶ | 0.0488 | −0.0115 | −0.0005 | 0.0291 | 0.0004 | 0.0031 |
| −0.190 | 1.15×10¹⁷ | 0.1059 | −0.0248 | −0.0011 | 0.0632 | 0.0009 | 0.0067 |
| −0.170 | 2.49×10¹⁷ | 0.2294 | −0.0538 | −0.0024 | 0.1369 | 0.0019 | 0.0146 |
| −0.150 | 5.39×10¹⁷ | 0.4969 | −0.1165 | −0.0052 | 0.2964 | 0.0041 | 0.0316 |
| −0.130 | 1.17×10¹⁸ | 1.0754 | −0.2523 | −0.0113 | 0.6414 | 0.0090 | 0.0684 |
| −0.110 | 2.52×10¹⁸ | 2.3236 | −0.5454 | −0.0243 | 1.3849 | 0.0194 | 0.1474 |
| −0.090 | 5.44×10¹⁸ | 5.0017 | −1.1757 | −0.0521 | 2.9772 | 0.0418 | 0.3158 |
| −0.070 | 1.16×10¹⁹ | 10.6822 | −2.5182 | −0.1107 | 6.3411 | 0.0892 | 0.6679 |
| −0.050 | 2.46×10¹⁹ | 22.4495 | −5.3226 | −0.2299 | 13.2501 | 0.1875 | 1.3753 |
| −0.030 | 5.05×10¹⁹ | 45.7285 | −10.9502 | −0.4574 | 26.6826 | 0.3824 | 2.6938 |
| −0.010 | 9.91×10¹⁹ | 88.1930 | −21.4017 | −0.8459 | 50.3767 | 0.7416 | 4.8558 |

Between those rows, the 1.0×10¹⁷ holes per cm³ of a net doping of 10¹⁷ have this σ/τ, in the same unit:

```
    0.092141    -0.021602    -0.000965
   -0.021602     0.054977     0.000769
   -0.000965     0.000769     0.005869
```

Dividing by ne²/mₑ = 0.2818, also in that unit, gives 1/m in 1/mₑ:

```
    0.32698    -0.07666    -0.00343
   -0.07666     0.19510     0.00273
   -0.00343     0.00273     0.02083
```

Its principal masses are 2.8 along [2 −1 0], 6.3 along [1 1 0] and over 30 along [0 1 2]. The conductivity mass of grains side by side is their harmonic mean, 5.53 mₑ. The Fermi level lies 0.194 eV from the edge, inside the gap, where one parabolic band of free electrons would hold 1.40×10¹⁶ per cm³. The density-of-states mass is therefore (1.00×10¹⁷/1.40×10¹⁶)^(2/3) = 3.70 mₑ.

With four different tenths of the k-points left out of the fit, though never the two at the edges, the conductivity mass is 5.550, 5.587, 5.528 and 5.540. Its largest change, 0.061 mₑ, is taken as the error from the sampling.

For electrons at 300 K, BoltzTraP2 returned these densities and conductivities, with σ/τ in 10¹⁶ S/(m s):

| Fermi level into the band (eV) | Electrons per cm³ | xx | xy | xz | yy | yz | zz |
| --- | --- | --- | --- | --- | --- | --- | --- |
| −0.278 | 1.44×10¹⁶ | 0.0059 | 0.0000 | 0.0000 | 0.0003 | 0.0001 | 0.0003 |
| −0.258 | 3.13×10¹⁶ | 0.0129 | 0.0000 | 0.0001 | 0.0007 | 0.0001 | 0.0007 |
| −0.238 | 6.79×10¹⁶ | 0.0279 | 0.0000 | 0.0002 | 0.0016 | 0.0003 | 0.0016 |
| −0.218 | 1.47×10¹⁷ | 0.0605 | 0.0001 | 0.0004 | 0.0034 | 0.0007 | 0.0035 |
| −0.198 | 3.19×10¹⁷ | 0.1312 | 0.0002 | 0.0010 | 0.0074 | 0.0015 | 0.0076 |
| −0.178 | 6.91×10¹⁷ | 0.2842 | 0.0005 | 0.0021 | 0.0160 | 0.0033 | 0.0165 |
| −0.158 | 1.50×10¹⁸ | 0.6157 | 0.0011 | 0.0045 | 0.0347 | 0.0071 | 0.0357 |
| −0.138 | 3.24×10¹⁸ | 1.3324 | 0.0023 | 0.0097 | 0.0751 | 0.0153 | 0.0772 |
| −0.118 | 7.01×10¹⁸ | 2.8784 | 0.0049 | 0.0210 | 0.1625 | 0.0331 | 0.1666 |
| −0.098 | 1.51×10¹⁹ | 6.1941 | 0.0105 | 0.0450 | 0.3503 | 0.0711 | 0.3579 |
| −0.078 | 3.24×10¹⁹ | 13.2189 | 0.0223 | 0.0954 | 0.7506 | 0.1511 | 0.7611 |
| −0.058 | 6.86×10¹⁹ | 27.7257 | 0.0462 | 0.1974 | 1.5880 | 0.3141 | 1.5855 |

Between those rows, the 1.0×10¹⁷ electrons per cm³ of a net doping of 10¹⁷ have this σ/τ, in the same unit:

```
    0.041131     0.000070     0.000300
    0.000070     0.002318     0.000474
    0.000300     0.000474     0.002384
```

Dividing by ne²/mₑ = 0.2818, also in that unit, gives 1/m in 1/mₑ:

```
    0.14596     0.00025     0.00107
    0.00025     0.00822     0.00168
    0.00107     0.00168     0.00846
```

Its principal masses are 6.9 along [1 0 0], over 30 along (−0.01, 0.68, 0.73) and over 30 along [0 2 −1]. The conductivity mass of grains side by side is their harmonic mean, 18.4 mₑ. The Fermi level lies 0.228 eV from the edge, inside the gap, where one parabolic band of free electrons would hold 3.69×10¹⁵ per cm³. The density-of-states mass is therefore (1.00×10¹⁷/3.69×10¹⁵)^(2/3) = 9.03 mₑ.

With four different tenths of the k-points left out of the fit, though never the two at the edges, the conductivity mass is 18.66, 18.46, 18.45 and 18.47. Its largest change, 0.22 mₑ, is taken as the error from the sampling. BoltzTraP2's four fits and sums, for both carriers, took 20 s on 4 CPUs (AMD EPYC).

Hotter carriers reach further from the edge, where a band is no longer a parabola and other valleys begin:

| Carriers | T (K) | Lightest | Middle | Heaviest | Conductivity mass | Density-of-states mass |
| --- | --- | --- | --- | --- | --- | --- |
| holes | 300 | 2.76 | 6.25 | over 30 | 5.53 | 3.70 |
| holes | 600 | 4.05 | 10.7 | over 30 | 8.47 | 3.67 |
| holes | 900 | 6.13 | 16.6 | over 30 | 12.7 | 3.89 |
| electrons | 300 | 6.85 | over 30 | over 30 | 18.4 | 9.03 |
| electrons | 600 | 13.0 | over 30 | over 30 | over 30 | 7.66 |
| electrons | 900 | 21.6 | over 30 | over 30 | over 30 | 6.99 |

### The undoped crystal

A band holds carriers as N = 2(m kT/2πħ²)^(3/2) levels at its edge would, with m the density-of-states mass above. Heat then excites nᵢ = √(N_c N_v) exp(−E_g/2kT) of each kind. The gap is 2.548 eV, as these bands have it, and is kept at its value for atoms at rest.

| T (K) | N_c (per cm³) | N_v (per cm³) | E_g/2kT | nᵢ (per cm³) | Fermi level above the valence top (eV) |
| --- | --- | --- | --- | --- | --- |
| 300 | 6.81×10²⁰ | 1.79×10²⁰ | 49.28 | 0.138 | 1.257 |
| 600 | 1.50×10²¹ | 5.00×10²⁰ | 24.64 | 1.72×10¹⁰ | 1.246 |
| 900 | 2.41×10²¹ | 9.99×10²⁰ | 16.43 | 1.14×10¹⁴ | 1.240 |

### Limits

A mass's error bar is its largest change when a tenth of the k-points is left out of the fit. That covers the sampling alone, and not the functional or the model. Two of the holes' bands meet within 0.1 eV of the edge. The series rounds such a crossing, which can move the mass by more than its error bar. Two of the electrons' bands meet within 0.1 eV of the edge. The series rounds such a crossing, which can move the mass by more than its error bar. Any open shell's filling is the one in which the run settled, and wasn't compared with others. No Boltzmann mobility is given. Moments that heat has disordered would scatter the carriers and change their bands, which this calculation leaves out. Whether the crystal can be doped is a question for its defects.

## Thermoelectric transport in CaCu5P4O16 (S29)

The bands are VASP's, in r²SCAN, with a Hubbard U where the polymorph has one.

The values are those of state S29, which stands for the polymorph. The bands, and any rates of scattering, are those of the calculation of the carriers.

### From the bands alone

The Seebeck coefficient S is the mean entropy that a carrier takes with it, over its charge. It depends on how the time between collisions changes with energy, and not on its size, so with few carriers, all of one kind, the bands nearly settle it. Rigid bands are filled to each doping. Two simple models show how much it hangs on the scattering: one time for all carriers, and a rate in proportion to the density of states, as sound waves give. σ/τ is the conductivity for each second of that one time. A mean S is tr(σS)/tr σ, in which each direction counts by its conductivity, so off-diagonal terms can put it outside the three entries shown. The second model's rate can turn the sign of S, which is that model's doing and no prediction. Where heat excites about as many carriers as the doping gives, electrons and holes cancel in S, which then hangs on the gap and on the ratio of their times.

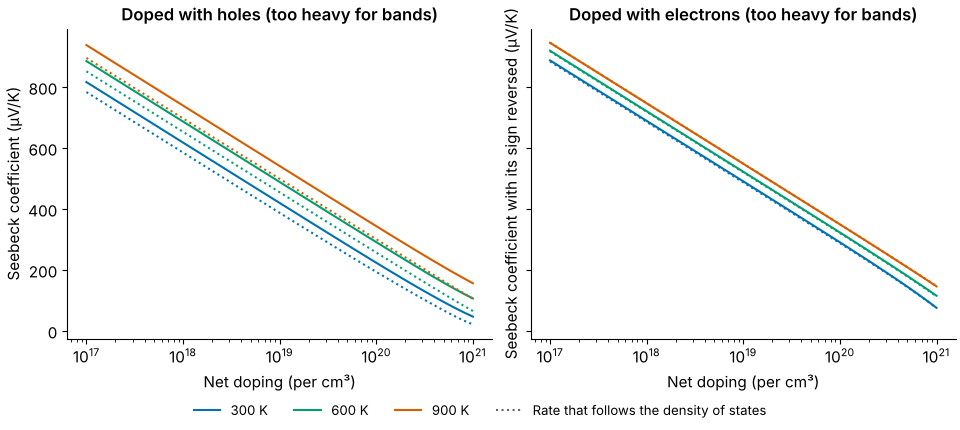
The Seebeck coefficient of CaCu5P4O16 (S29) from its bands alone, for grains side by side. Solid lines give every carrier the same time between collisions, and dotted ones a rate of scattering in proportion to the density of states. Where the carriers are too heavy for bands, the values are only formal.

With holes, which are too heavy for band transport, so that these are formal values, BoltzTraP2's sums give the following, with S in μV/K:

| T (K) | Net doping per cm³ | Fermi level into the band (eV) | S xx | S yy | S zz | Mean S | Mean S in the second model | σ/τ (S/(m s)) |
| --- | --- | --- | --- | --- | --- | --- | --- | --- |
| 300 | 10¹⁷ | −0.194 | +828 | +799 | +777 | +817 | +784 | 5.10×10¹⁴ |
| 300 | 3×10¹⁷ | −0.165 | +734 | +705 | +683 | +722 | +689 | 1.53×10¹⁵ |
| 300 | 10¹⁸ | −0.134 | +630 | +601 | +579 | +618 | +585 | 5.10×10¹⁵ |
| 300 | 3×10¹⁸ | −0.106 | +535 | +506 | +484 | +524 | +491 | 1.53×10¹⁶ |
| 300 | 10¹⁹ | −0.074 | +432 | +403 | +381 | +420 | +388 | 5.07×10¹⁶ |
| 300 | 3×10¹⁹ | −0.045 | +338 | +308 | +289 | +326 | +294 | 1.50×10¹⁷ |
| 300 | 10²⁰ | −0.010 | +236 | +205 | +193 | +224 | +194 | 4.82×10¹⁷ |
| 300 | 3×10²⁰ | +0.029 | +149 | +114 | +124 | +134 | +106 | 1.30×10¹⁸ |
| 300 | 10²¹ | +0.096 | +60 | +10 | +105 | +47 | +21 | 3.02×10¹⁸ |
| 600 | 10¹⁷ | −0.440 | +895 | +863 | +944 | +886 | +852 | 3.33×10¹⁴ |
| 600 | 3×10¹⁷ | −0.384 | +801 | +769 | +849 | +791 | +757 | 9.99×10¹⁴ |
| 600 | 10¹⁸ | −0.321 | +697 | +665 | +745 | +687 | +653 | 3.33×10¹⁵ |
| 600 | 3×10¹⁸ | −0.264 | +602 | +570 | +651 | +593 | +559 | 9.98×10¹⁵ |
| 600 | 10¹⁹ | −0.202 | +499 | +466 | +548 | +489 | +455 | 3.32×10¹⁶ |
| 600 | 3×10¹⁹ | −0.144 | +404 | +372 | +455 | +394 | +361 | 9.87×10¹⁶ |
| 600 | 10²⁰ | −0.080 | +301 | +269 | +358 | +291 | +257 | 3.20×10¹⁷ |
| 600 | 3×10²⁰ | −0.015 | +208 | +175 | +279 | +199 | +164 | 8.92×10¹⁷ |
| 600 | 10²¹ | +0.071 | +110 | +83 | +216 | +107 | +65 | 2.32×10¹⁸ |
| 900 | 10¹⁷ | −0.714 | +939 | +923 | +1036 | +938 | +896 | 2.23×10¹⁴ |
| 900 | 3×10¹⁷ | −0.629 | +844 | +828 | +941 | +843 | +801 | 6.68×10¹⁴ |
| 900 | 10¹⁸ | −0.536 | +741 | +724 | +837 | +740 | +698 | 2.23×10¹⁵ |
| 900 | 3×10¹⁸ | −0.450 | +646 | +630 | +743 | +645 | +603 | 6.67×10¹⁵ |
| 900 | 10¹⁹ | −0.357 | +542 | +526 | +639 | +541 | +499 | 2.22×10¹⁶ |
| 900 | 3×10¹⁹ | −0.271 | +448 | +432 | +545 | +447 | +405 | 6.62×10¹⁶ |
| 900 | 10²⁰ | −0.176 | +344 | +329 | +443 | +344 | +301 | 2.17×10¹⁷ |
| 900 | 3×10²⁰ | −0.086 | +251 | +238 | +353 | +252 | +207 | 6.17×10¹⁷ |
| 900 | 10²¹ | +0.023 | +151 | +147 | +261 | +157 | +105 | 1.73×10¹⁸ |

With four different tenths of the k-points left out of the fit, the mean S at 300 K and 10¹⁹ holes per cm³ is +419.9, +419.6, +419.9 and +419.5.

With electrons, which are too heavy for band transport, so that these are formal values, BoltzTraP2's sums give the following, with S in μV/K:

| T (K) | Net doping per cm³ | Fermi level into the band (eV) | S xx | S yy | S zz | Mean S | Mean S in the second model | σ/τ (S/(m s)) |
| --- | --- | --- | --- | --- | --- | --- | --- | --- |
| 300 | 10¹⁷ | −0.228 | −886 | −929 | −884 | −888 | −884 | 1.53×10¹⁴ |
| 300 | 3×10¹⁷ | −0.200 | −791 | −834 | −789 | −793 | −790 | 4.58×10¹⁴ |
| 300 | 10¹⁸ | −0.169 | −688 | −730 | −685 | −690 | −686 | 1.53×10¹⁵ |
| 300 | 3×10¹⁸ | −0.140 | −593 | −636 | −591 | −595 | −591 | 4.58×10¹⁵ |
| 300 | 10¹⁹ | −0.109 | −489 | −532 | −487 | −491 | −487 | 1.52×10¹⁶ |
| 300 | 3×10¹⁹ | −0.080 | −394 | −437 | −393 | −396 | −393 | 4.55×10¹⁶ |
| 300 | 10²⁰ | −0.048 | −289 | −332 | −290 | −291 | −288 | 1.49×10¹⁷ |
| 300 | 3×10²⁰ | −0.016 | −190 | −234 | −198 | −193 | −191 | 4.24×10¹⁷ |
| 300 | 10²¹ | +0.029 | −71 | −114 | −102 | −76 | −76 | 1.12×10¹⁸ |
| 600 | 10¹⁷ | −0.497 | −916 | −958 | −933 | −920 | −918 | 8.25×10¹³ |
| 600 | 3×10¹⁷ | −0.440 | −821 | −863 | −838 | −825 | −823 | 2.48×10¹⁴ |
| 600 | 10¹⁸ | −0.378 | −717 | −760 | −734 | −721 | −719 | 8.25×10¹⁴ |
| 600 | 3×10¹⁸ | −0.321 | −623 | −665 | −640 | −626 | −625 | 2.47×10¹⁵ |
| 600 | 10¹⁹ | −0.259 | −519 | −561 | −536 | −523 | −521 | 8.23×10¹⁵ |
| 600 | 3×10¹⁹ | −0.202 | −424 | −466 | −441 | −428 | −426 | 2.46×10¹⁶ |
| 600 | 10²⁰ | −0.139 | −319 | −362 | −337 | −323 | −321 | 8.04×10¹⁶ |
| 600 | 3×10²⁰ | −0.079 | −222 | −266 | −242 | −226 | −225 | 2.29×10¹⁷ |
| 600 | 10²¹ | −0.005 | −110 | −158 | −134 | −116 | −114 | 6.23×10¹⁷ |
| 900 | 10¹⁷ | −0.783 | −941 | −991 | −955 | −946 | −946 | 5.07×10¹³ |
| 900 | 3×10¹⁷ | −0.697 | −846 | −896 | −860 | −851 | −851 | 1.52×10¹⁴ |
| 900 | 10¹⁸ | −0.604 | −742 | −792 | −756 | −747 | −747 | 5.06×10¹⁴ |
| 900 | 3×10¹⁸ | −0.519 | −648 | −698 | −662 | −653 | −653 | 1.52×10¹⁵ |
| 900 | 10¹⁹ | −0.425 | −544 | −594 | −558 | −549 | −549 | 5.05×10¹⁵ |
| 900 | 3×10¹⁹ | −0.340 | −449 | −499 | −463 | −454 | −454 | 1.51×10¹⁶ |
| 900 | 10²⁰ | −0.245 | −345 | −395 | −359 | −350 | −350 | 4.95×10¹⁶ |
| 900 | 3×10²⁰ | −0.157 | −249 | −301 | −263 | −254 | −254 | 1.42×10¹⁷ |
| 900 | 10²¹ | −0.054 | −140 | −197 | −155 | −146 | −147 | 4.03×10¹⁷ |

With four different tenths of the k-points left out of the fit, the mean S at 300 K and 10¹⁹ electrons per cm³ is −491.4, −490.6, −490.7 and −491.0.

### Limits

The error bar on a Seebeck coefficient from the bands alone is its largest change when a tenth of the k-points is left out of the fit. That covers the sampling alone, and not the functional or the model. Two of the holes' bands meet within 0.1 eV of the edge. The series rounds such a crossing, which can move the mass by more than its error bar. Two of the electrons' bands meet within 0.1 eV of the edge. The series rounds such a crossing, which can move the mass by more than its error bar. U − J is 3.3 eV on Cu d, as fixed by matching HSE06's moment in this compound. The moments were started opposed, as in the lowest of the calculated orders that fit this cell, and the cell ended with 2.0 μB. That state is kept at every temperature. That parts the two spins' edges by 195 meV for holes and 151 meV for electrons. Once heat disorders the moments both spins would count alike, which can double a band's effective density of states and add up to (k/e) ln 2 to the size of its Seebeck coefficient. Any open shell's filling is the one in which the run settled, and wasn't compared with others. No power factor is given. Moments that heat has disordered would scatter the carriers and change their bands, which this calculation leaves out. The holes are so heavy that they may hop, and the Seebeck coefficient of a band then doesn't apply. The electrons are so heavy that they may hop, and the Seebeck coefficient of a band then doesn't apply. The bands are taken as rigid, and as they are at 0 K. Whether the crystal can be doped so far, or survives these temperatures, isn't decided here.
